# Simulated properties of Na4MnSiPt2Pb4CSeF36, polymorph S518

The nominal charges in Na4MnSiPt2Pb4CSeF36 are Na +1, Mn +4, Si +4, Pt +4, Pb +2, C +4, Se +4 and F -1. A structure search gave the polymorphs and their orderings their names. “The learned potential” is the interatomic potential of that search. These logs supplement a report on the compound, whose other calculations supply the inputs that aren't derived here.

S518, an ordered state, as relaxed in r²SCAN+rVV10 with no U, in fractional coordinates:
P1; a 8.555, b 9.600, c 9.849, α 65.3, β 83.3, γ 74.9
Na 0.587 0.112 0.451
Na 0.737 0.604 0.855
Na 0.463 0.581 0.249
Na 0.287 0.861 0.706
Mn 0.634 0.766 0.473
Si 0.489 0.964 0.904
Pt 0.402 0.421 0.036
Pt 0.979 0.137 0.469
Pb 0.113 0.257 0.833
Pb 0.309 0.004 0.231
Pb 0.651 0.331 0.637
Pb 0.789 0.136 0.067
C 0.905 0.637 0.111
Se 0.071 0.667 0.499
F 0.883 0.173 0.824
F 0.121 0.487 0.491
F 0.753 0.853 0.539
F 0.452 0.906 0.502
F 0.510 0.683 0.405
F 0.813 0.637 0.440
F 0.244 0.626 0.596
F 0.084 0.068 0.077
F 0.277 0.508 0.169
F 0.219 0.347 0.012
F 0.562 0.827 0.836
F 0.458 0.830 0.078
F 0.403 0.108 0.970
F 0.500 0.113 0.730
F 0.584 0.490 0.067
F 0.548 0.337 0.903
F 0.915 0.682 0.962
F 0.888 0.360 0.953
F 0.095 0.921 0.497
F 0.122 0.115 0.618
F 0.873 0.347 0.451
F 0.836 0.153 0.318
F 0.528 0.352 0.440
F 0.969 0.730 0.146
F 0.803 0.082 0.610
F 0.150 0.197 0.324
F 0.476 0.214 0.203
F 0.328 0.619 0.871
F 0.980 0.489 0.176
F 0.750 0.654 0.151
F 0.297 0.976 0.860
F 0.670 0.966 0.948
F 0.615 0.620 0.659
F 0.642 0.915 0.286
F 0.984 0.572 0.688
F 0.195 0.734 0.327
Na has 5 or 6 F at 2.17–2.60 Å (uncounted ones from 2.69); Mn has 6 F at 1.79–1.85 Å; Si has 6 F at 1.66–1.73 Å; Pt has 6 F at 1.92–1.98 Å; Pb has 5 to 8 F at 2.22–2.80 Å (uncounted ones from 2.69); Se has 4 F at 1.71–1.86 Å; C has 4 F at 1.30–1.35 Å.
By those neighbours, the Na polyhedra share corners with one another and form isolated groups; no two Mn share an anion; no two Si share an anion; no two Pt share an anion; the Pb polyhedra share corners, edges and faces with one another and form chains; no two Se share an anion; no two C share an anion. All the bonds between cations and anions together form a three-dimensional network.

A calculation below may use another cell or other axes, or relax the structure again.

## Thermal expansion and heat capacity of polymorph S518

The phonons here are calculated in the learned interatomic potential that was used for the structure search.

A harmonic crystal doesn't expand. A real one does because its frequencies change with strain, so that straining it can lower the phonons' free energy at the cost of some elastic energy. Two routes are taken. The first expands to first order about the static structure, which gives every direction. The second finds the least of the free energy over several volumes, which also gives the bulk modulus against temperature, but it keeps the static shape of the cell at each volume. Neither includes the change of frequency that the phonons' own amplitudes bring.

### Polymorph S518

The structure (P1, 50 atoms) was taken from DFT and relaxed again in the learned potential, since phonons need a structure at rest in the forces that are used. Its volume went from 14.185 to 14.480 Å³ per atom, a change of 2.1%, and the furthest that an atom moved within the cell was 0.198 Å. The conventional cell is then a = 8.629, b = 9.631 and c = 9.940 Å, with α = 65.3°, β = 83.7° and γ = 74.8°.

The force constants come from moving each of the 50 atoms of the primitive cell by ±0.02 Å along three axes, in a supercell of 2800 atoms whose shortest repeat is 36.1 Å. On a mesh of 8×8×6 wave vectors, which avoids Γ, the frequencies reach 40.37 THz and average 9.20 THz. The lowest is 0.07 THz, so none is imaginary.

The mesh's modes are spread as follows, per atom of the crystal. Each mode is divided among the elements by their shares of its kinetic energy.

| Frequency (THz) | All | C | F | Na | Si | Mn | Se | Pt | Pb |
| --- | --- | --- | --- | --- | --- | --- | --- | --- | --- |
| 0.00 to 1.35 | 0.2080 | 0.0017 | 0.0873 | 0.0085 | 0.0012 | 0.0029 | 0.0075 | 0.0265 | 0.0724 |
| 1.35 to 2.69 | 0.4233 | 0.0048 | 0.2277 | 0.0276 | 0.0029 | 0.0080 | 0.0146 | 0.0352 | 0.1026 |
| 2.69 to 4.04 | 0.3318 | 0.0015 | 0.2074 | 0.0475 | 0.0048 | 0.0061 | 0.0067 | 0.0147 | 0.0430 |
| 4.04 to 5.38 | 0.1569 | 0.0002 | 0.0956 | 0.0405 | 0.0020 | 0.0021 | 0.0035 | 0.0028 | 0.0103 |
| 5.38 to 6.73 | 0.2403 | 0.0000 | 0.1645 | 0.0670 | 0.0006 | 0.0009 | 0.0006 | 0.0017 | 0.0050 |
| 6.73 to 8.07 | 0.2926 | 0.0000 | 0.2492 | 0.0299 | 0.0002 | 0.0006 | 0.0044 | 0.0064 | 0.0019 |
| 8.07 to 9.42 | 0.2675 | 0.0000 | 0.2399 | 0.0152 | 0.0004 | 0.0013 | 0.0010 | 0.0082 | 0.0015 |
| 9.42 to 10.77 | 0.1396 | 0.0000 | 0.1231 | 0.0019 | 0.0002 | 0.0108 | 0.0005 | 0.0018 | 0.0013 |
| 10.77 to 12.11 | 0.1000 | 0.0000 | 0.0908 | 0.0006 | 0.0002 | 0.0003 | 0.0066 | 0.0001 | 0.0014 |
| 12.11 to 13.46 | 0.0600 | 0.0000 | 0.0595 | 0.0001 | 0.0002 | 0.0000 | 0.0001 | 0.0000 | 0.0001 |
| 13.46 to 14.80 | 0.0948 | 0.0000 | 0.0840 | 0.0003 | 0.0068 | 0.0002 | 0.0033 | 0.0002 | 0.0001 |
| 14.80 to 16.15 | 0.1045 | 0.0000 | 0.0949 | 0.0003 | 0.0046 | 0.0011 | 0.0029 | 0.0006 | 0.0001 |
| 16.15 to 17.49 | 0.1007 | 0.0000 | 0.0890 | 0.0001 | 0.0001 | 0.0009 | 0.0002 | 0.0105 | 0.0001 |
| 17.49 to 18.84 | 0.1200 | 0.0000 | 0.1102 | 0.0001 | 0.0002 | 0.0018 | 0.0001 | 0.0075 | 0.0000 |
| 18.84 to 20.18 | 0.1756 | 0.0048 | 0.1440 | 0.0003 | 0.0021 | 0.0206 | 0.0003 | 0.0036 | 0.0001 |
| 20.18 to 21.53 | 0.0285 | 0.0000 | 0.0191 | 0.0000 | 0.0042 | 0.0019 | 0.0033 | 0.0001 | 0.0000 |
| 21.53 to 22.88 | 0.0358 | 0.0000 | 0.0239 | 0.0000 | 0.0069 | 0.0005 | 0.0044 | 0.0001 | 0.0000 |
| 22.88 to 24.22 | 0.0400 | 0.0000 | 0.0170 | 0.0000 | 0.0227 | 0.0001 | 0.0001 | 0.0000 | 0.0000 |
| 26.91 to 28.26 | 0.0200 | 0.0001 | 0.0199 | 0.0000 | 0.0000 | 0.0000 | 0.0000 | 0.0000 | 0.0000 |
| 36.33 to 37.68 | 0.0200 | 0.0158 | 0.0042 | 0.0000 | 0.0000 | 0.0000 | 0.0000 | 0.0000 | 0.0000 |
| 37.68 to 39.02 | 0.0200 | 0.0157 | 0.0043 | 0.0000 | 0.0000 | 0.0000 | 0.0000 | 0.0000 | 0.0000 |
| 39.02 to 40.37 | 0.0200 | 0.0153 | 0.0047 | 0.0000 | 0.0000 | 0.0000 | 0.0000 | 0.0000 | 0.0000 |

#### Heat capacity and entropy

With x = hν/kT, a mode adds k·x²eˣ/(eˣ − 1)² to the heat capacity, k[x/(eˣ − 1) − ln(1 − e⁻ˣ)] to the entropy, and hν/2 + kT ln(1 − e⁻ˣ) to the free energy. These are averaged over the mesh, and given per atom. The mean square frequency is 142.36 THz², which corresponds to a Debye temperature of (h/k)·√(5⟨ν²⟩/3) = 739 K.

| T (K) | Free energy (meV) | Energy (meV) | Entropy (k) | Cv (k) | Cv (J/(g K)) |
| --- | --- | --- | --- | --- | --- |
| 0 | 57.06 | 57.06 | 0.0000 | 0.0000 | 0.0000 |
| 30 | 56.85 | 57.49 | 0.2465 | 0.4241 | 0.0813 |
| 40 | 56.57 | 57.92 | 0.3918 | 0.5908 | 0.1132 |
| 50 | 56.17 | 58.50 | 0.5399 | 0.7398 | 0.1418 |
| 75 | 54.61 | 60.45 | 0.9032 | 1.0646 | 0.2041 |
| 100 | 52.29 | 63.05 | 1.2480 | 1.3374 | 0.2564 |
| 125 | 49.25 | 66.18 | 1.5717 | 1.5656 | 0.3001 |
| 150 | 45.54 | 69.77 | 1.8746 | 1.7572 | 0.3368 |
| 200 | 36.25 | 78.02 | 2.4233 | 2.0552 | 0.3939 |
| 250 | 24.75 | 87.36 | 2.9061 | 2.2683 | 0.4348 |
| 300 | 11.29 | 97.48 | 3.3340 | 2.4222 | 0.4643 |
| 350 | −3.92 | 108.17 | 3.7163 | 2.5350 | 0.4859 |
| 400 | −20.68 | 119.28 | 4.0606 | 2.6193 | 0.5021 |
| 450 | −38.86 | 130.71 | 4.3730 | 2.6835 | 0.5144 |
| 500 | −58.33 | 142.39 | 4.6584 | 2.7334 | 0.5239 |
| 600 | −100.70 | 166.27 | 5.1635 | 2.8043 | 0.5375 |
| 700 | −147.12 | 190.65 | 5.5995 | 2.8508 | 0.5464 |
| 800 | −197.06 | 215.36 | 5.9824 | 2.8829 | 0.5526 |
| 900 | −250.11 | 240.31 | 6.3233 | 2.9057 | 0.5570 |
| 1000 | −305.94 | 265.42 | 6.6304 | 2.9226 | 0.5602 |

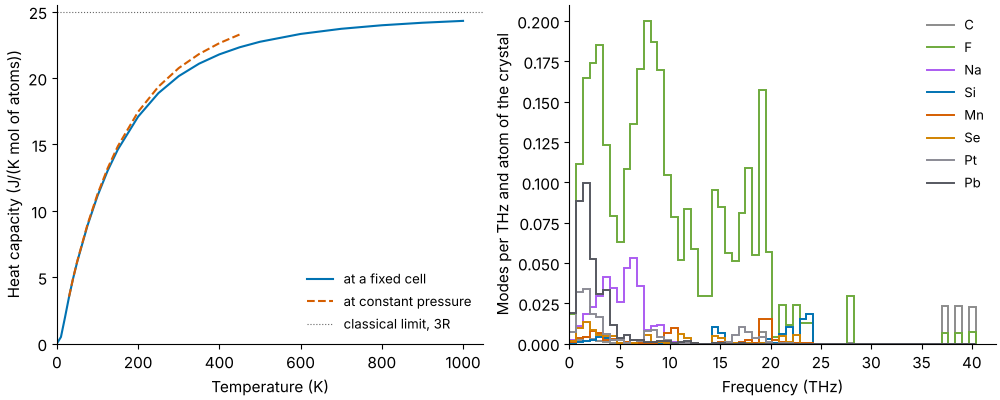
The lattice's heat capacity in S518 (left), and the density of the phonons from which it comes, divided among the elements by their shares of each mode's kinetic energy (right). The curve at constant pressure ends before the strain from warming passes 1.7% in the mean or 3% in one direction.

#### Stiffness

The cell was strained by ±0.6% in each of the six Voigt directions, with shears as engineering strains, and its atoms were relaxed each time. x, y and z are the Cartesian axes in which the conventional cell's unit vectors are a = (1.000, 0.000, −0.002), b = (0.262, 0.965, 0.002), c = (0.112, 0.402, 0.909). Stresses are in GPa, and positive in tension.

| Strain | xx | yy | zz | yz | xz | xy | Energy (meV/atom) | Largest shift (Å) |
| --- | --- | --- | --- | --- | --- | --- | --- | --- |
| +xx | 0.198 | 0.110 | 0.095 | −0.007 | 0.025 | −0.006 | 0.053 | 0.058 |
| −xx | −0.206 | −0.114 | −0.103 | 0.007 | −0.024 | 0.008 | 0.056 | 0.055 |
| +yy | 0.108 | 0.273 | 0.107 | −0.013 | −0.002 | 0.003 | 0.075 | 0.027 |
| −yy | −0.117 | −0.286 | −0.117 | 0.015 | 0.004 | −0.002 | 0.077 | 0.028 |
| +zz | 0.093 | 0.109 | 0.191 | 0.002 | 0.037 | 0.007 | 0.052 | 0.050 |
| −zz | −0.104 | −0.113 | −0.192 | −0.003 | −0.040 | −0.010 | 0.052 | 0.048 |
| +yz | −0.009 | −0.014 | 0.002 | 0.073 | −0.002 | 0.010 | 0.020 | 0.022 |
| −yz | 0.006 | 0.014 | −0.002 | −0.073 | 0.002 | −0.010 | 0.020 | 0.023 |
| +xz | 0.024 | −0.002 | 0.039 | −0.003 | 0.056 | 0.015 | 0.015 | 0.043 |
| −xz | −0.027 | 0.003 | −0.039 | 0.002 | −0.057 | −0.016 | 0.016 | 0.041 |
| +xy | −0.008 | 0.003 | 0.009 | 0.009 | 0.015 | 0.062 | 0.017 | 0.025 |
| −xy | 0.004 | −0.002 | −0.010 | −0.010 | −0.015 | −0.060 | 0.016 | 0.025 |

Each column of the stiffness is the difference between two such stresses over 0.012. So C₁₁ = (0.198 − (−0.206))/0.012 = 33.7 GPa. Making the matrix symmetric and giving it the relaxed structure's symmetry changes no entry by more than 0.1 GPa.

| C (GPa) | xx | yy | zz | yz | xz | xy |
| --- | --- | --- | --- | --- | --- | --- |
| xx | 33.7 | 18.7 | 16.4 | −1.2 | 4.2 | −1.1 |
| yy | 18.7 | 46.6 | 18.6 | −2.3 | −0.5 | 0.4 |
| zz | 16.4 | 18.6 | 31.9 | 0.4 | 6.5 | 1.5 |
| yz | −1.2 | −2.3 | 0.4 | 12.2 | −0.4 | 1.6 |
| xz | 4.2 | −0.5 | 6.5 | −0.4 | 9.4 | 2.5 |
| xy | −1.1 | 0.4 | 1.5 | 1.6 | 2.5 | 10.2 |

Its least eigenvalue is 5.3 GPa, so it resists every strain. Its inverse is the compliance S, and one over the sum of S's upper left nine entries is the static bulk modulus under even pressure, 21.1 GPa.

#### Grüneisen parameters

The force constants were calculated again in each of the twelve strained cells. A mode with eigenvector e and angular frequency ω then has γᵢ = −⟨e|∂D/∂εᵢ|e⟩/(2ω²) = −∂ln ω/∂εᵢ, where D is the dynamical matrix, and its volume parameter is the mean of γ along x, y and z. The optical modes at Γ are these. Modes within 0.005 THz share their mean. No separate long-range electric term is added to the phonons, so the splitting of longitudinal from transverse optical modes is missing at Γ and rough near it.

| Mode | THz | Mostly | γ xx | γ yy | γ zz | γ volume |
| --- | --- | --- | --- | --- | --- | --- |
| 4 | 0.70 | F 65% | 2.42 | −6.07 | 1.64 | −0.67 |
| 5 | 0.92 | F 43% | 1.58 | −1.68 | −1.12 | −0.41 |
| 6 | 1.03 | F 47% | 2.27 | 5.18 | 3.41 | 3.62 |
| 7 | 1.08 | F 46% | 0.30 | 1.75 | −2.97 | −0.30 |
| 8 | 1.12 | Pb 44% | 1.57 | −0.77 | −1.69 | −0.30 |
| 9 | 1.18 | F 57% | 1.71 | −1.58 | −0.43 | −0.10 |
| 10 | 1.23 | F 56% | 6.38 | 2.35 | 2.08 | 3.60 |
| 11 | 1.31 | Pb 49% | 4.70 | −0.06 | 1.42 | 2.02 |
| 12 | 1.40 | F 43% | 1.96 | 1.53 | 1.32 | 1.60 |
| 13 | 1.45 | F 60% | 2.58 | 1.35 | 0.02 | 1.32 |
| 14 | 1.47 | Pb 45% | 2.59 | 2.86 | 2.73 | 2.73 |
| 15 | 1.61 | F 44% | 2.01 | 0.89 | 1.63 | 1.51 |
| 16 | 1.63 | F 42% | 1.68 | 1.33 | 1.71 | 1.57 |
| 17 | 1.73 | Pb 40% | 0.26 | 1.07 | 0.48 | 0.60 |
| 18 | 1.78 | F 41% | 2.27 | 1.85 | 0.23 | 1.45 |
| 19 | 1.79 | F 52% | 1.80 | 2.22 | 1.88 | 1.97 |
| 20 | 1.85 | F 57% | 2.26 | 2.73 | 1.79 | 2.26 |
| 21 | 1.91 | F 51% | 1.74 | 2.55 | 0.33 | 1.54 |
| 22 | 1.99 | F 48% | −0.19 | 1.90 | 0.37 | 0.69 |
| 23 | 2.11 | F 63% | 1.79 | 1.12 | 0.84 | 1.25 |
| 24 | 2.14 | F 55% | 2.04 | 1.51 | 0.76 | 1.44 |
| 25 | 2.21 | F 57% | 0.81 | 2.13 | 0.68 | 1.21 |
| 26 | 2.27 | F 72% | 2.09 | 1.60 | −0.78 | 0.97 |
| 27 | 2.37 | F 67% | 0.74 | 0.85 | 1.41 | 1.00 |
| 28 | 2.46 | F 62% | 1.70 | 1.19 | 0.98 | 1.29 |
| 29 | 2.49 | F 59% | 1.61 | 2.20 | 0.66 | 1.49 |
| 30 | 2.51 | F 56% | 2.55 | 1.57 | 0.84 | 1.65 |
| 31 | 2.56 | F 36% | 1.93 | 1.42 | 1.76 | 1.71 |
| 32 | 2.67 | F 75% | 2.52 | 1.85 | 1.72 | 2.03 |
| 33 | 2.79 | F 49% | 1.07 | 0.94 | 0.07 | 0.69 |
| 34 | 2.83 | F 67% | 2.32 | 1.71 | 2.44 | 2.16 |
| 35 | 2.96 | F 73% | 1.98 | 0.77 | 1.93 | 1.56 |
| 36 | 2.99 | F 77% | 2.36 | 1.94 | 2.23 | 2.18 |
| 37 | 3.00 | F 84% | 1.66 | 1.44 | 0.80 | 1.30 |
| 38 | 3.07 | F 66% | 2.10 | 1.79 | 1.77 | 1.89 |
| 39 | 3.22 | F 63% | 1.49 | 0.90 | 1.54 | 1.31 |
| 40 | 3.27 | F 69% | 3.01 | −0.03 | 1.54 | 1.51 |
| 41 | 3.31 | F 61% | 3.23 | 1.37 | 1.62 | 2.07 |
| 42 | 3.37 | F 66% | 1.63 | 1.71 | 0.18 | 1.17 |
| 43 | 3.52 | F 71% | 1.64 | 1.54 | 1.18 | 1.45 |
| 44 | 3.55 | F 68% | 2.42 | 0.53 | 1.84 | 1.60 |
| 45 | 3.65 | Na 40% | 2.82 | −0.10 | 3.29 | 2.00 |
| 46 | 3.81 | F 59% | 1.36 | 1.18 | 0.76 | 1.10 |
| 47 | 3.85 | F 50% | 1.43 | 1.99 | 1.99 | 1.80 |
| 48 | 4.00 | Pb 43% | 1.14 | 0.60 | 0.82 | 0.86 |
| 49 | 4.06 | F 68% | 1.37 | 2.00 | 0.59 | 1.32 |
| 50 | 4.10 | F 56% | 1.16 | 1.41 | 0.51 | 1.03 |
| 51 | 4.37 | F 62% | 1.52 | 1.46 | 1.08 | 1.35 |
| 52 | 4.49 | F 57% | 1.01 | 1.74 | 1.12 | 1.29 |
| 53 | 4.69 | F 63% | 0.81 | 1.14 | 0.95 | 0.97 |
| 54 | 4.83 | F 68% | 2.00 | 1.74 | 2.33 | 2.02 |
| 55 | 4.90 | F 88% | 1.35 | 0.83 | 0.75 | 0.98 |
| 56 | 5.03 | F 47% | 1.92 | 1.87 | 2.32 | 2.04 |
| 57 | 5.51 | F 72% | 1.03 | 0.27 | 0.68 | 0.66 |
| 58 | 5.65 | F 82% | 1.12 | 0.65 | 1.15 | 0.98 |
| 59 | 5.75 | Na 68% | 1.32 | 1.11 | 1.35 | 1.26 |
| 60 | 5.91 | F 55% | 0.66 | 0.65 | 1.01 | 0.77 |
| 61 | 5.92 | F 72% | −0.22 | 0.82 | −0.10 | 0.17 |
| 62 | 6.01 | F 88% | 0.51 | 0.14 | 0.43 | 0.36 |
| 63 | 6.10 | F 62% | 0.72 | 0.92 | 0.85 | 0.83 |
| 64 | 6.26 | F 79% | 0.59 | 0.81 | 0.68 | 0.70 |
| 65 | 6.40 | F 58% | 0.59 | 1.27 | 0.96 | 0.94 |
| 66 | 6.49 | F 88% | 0.29 | 0.45 | 0.28 | 0.34 |
| 67 | 6.58 | F 54% | 0.85 | 2.73 | 1.23 | 1.60 |
| 68 | 6.66 | F 73% | 0.68 | 1.00 | 0.93 | 0.87 |
| 69 | 6.73 | F 81% | 0.79 | 0.51 | 0.92 | 0.74 |
| 70 | 6.89 | F 72% | 0.73 | 1.88 | 1.09 | 1.23 |
| 71 | 6.98 | F 50% | 0.73 | 2.25 | 1.62 | 1.54 |
| 72 | 7.07 | F 88% | 0.46 | 0.66 | 0.67 | 0.60 |
| 73 | 7.14 | F 86% | 0.71 | 0.67 | 1.16 | 0.85 |
| 74 | 7.18 | F 91% | 0.33 | 0.90 | 0.42 | 0.55 |
| 75 | 7.27 | F 94% | 0.46 | 0.54 | 0.45 | 0.48 |
| 76 | 7.42 | F 92% | 0.74 | 0.42 | 0.35 | 0.50 |
| 77 | 7.44 | F 92% | 0.39 | 0.47 | 0.26 | 0.38 |
| 78 | 7.50 | F 94% | 0.01 | 0.17 | 0.31 | 0.16 |
| 79 | 7.57 | F 94% | 0.24 | 0.21 | 0.31 | 0.25 |
| 80 | 7.81 | F 82% | 0.29 | 0.50 | 0.14 | 0.31 |
| 81 | 7.84 | F 87% | 0.43 | 0.37 | 0.36 | 0.39 |
| 82 | 7.97 | F 89% | 0.05 | 0.58 | −0.12 | 0.17 |
| 83 | 8.02 | F 90% | 0.34 | 0.16 | 0.28 | 0.26 |
| 84 | 8.16 | F 92% | 0.00 | 0.37 | −0.03 | 0.11 |
| 85 | 8.25 | F 88% | 0.38 | 0.67 | 0.40 | 0.48 |
| 86 | 8.32 | F 90% | 0.39 | 0.49 | 0.18 | 0.35 |
| 87 | 8.48 | F 93% | 0.82 | 0.47 | 0.69 | 0.66 |
| 88 | 8.51 | F 89% | 0.39 | 0.92 | 0.73 | 0.68 |
| 89 | 8.63 | F 84% | 0.68 | 1.60 | 1.15 | 1.14 |
| 90 | 8.73 | F 91% | 0.46 | 1.00 | 0.81 | 0.76 |
| 91 | 8.83 | F 82% | 0.86 | 1.83 | 1.75 | 1.48 |
| 92 | 8.88 | F 94% | 0.51 | 0.50 | 0.49 | 0.50 |
| 93 | 9.01 | F 92% | 0.60 | 0.59 | 0.59 | 0.59 |
| 94 | 9.12 | F 89% | 0.82 | 0.96 | 1.36 | 1.05 |
| 95 | 9.19 | F 92% | 0.58 | 0.67 | 0.69 | 0.65 |
| 96 | 9.25 | F 91% | 0.70 | 0.69 | 0.78 | 0.72 |
| 97 | 9.38 | F 91% | −0.05 | 0.82 | 0.24 | 0.34 |
| 98 | 9.56 | F 95% | 0.33 | 0.45 | 0.19 | 0.32 |
| 99 | 9.82 | F 81% | 0.52 | 0.41 | 0.54 | 0.49 |
| 100 | 9.99 | F 91% | 0.21 | 0.26 | 0.14 | 0.20 |
| 101 | 10.32 | F 80% | 0.33 | 0.40 | 0.46 | 0.40 |
| 102 | 10.48 | F 97% | −0.05 | −0.19 | 0.24 | 0.00 |
| 103 | 10.68 | F 82% | 0.10 | 0.31 | 0.15 | 0.19 |
| 104 | 11.11 | F 89% | 0.29 | 0.65 | 0.29 | 0.41 |
| 105 | 11.18 | F 84% | 0.25 | 0.27 | 0.39 | 0.31 |
| 106 | 11.49 | F 94% | 0.42 | 0.15 | 0.89 | 0.48 |
| 107 | 11.87 | F 89% | −0.05 | 0.03 | 0.30 | 0.09 |
| 108 | 12.00 | F 96% | 0.12 | 0.15 | 0.32 | 0.20 |
| 109 | 12.24 | F 99% | 0.22 | 0.32 | 0.18 | 0.24 |
| 110 | 12.45 | F 99% | 0.39 | 0.31 | 0.23 | 0.31 |
| 111 | 13.12 | F 100% | 0.04 | −0.01 | −0.01 | 0.00 |
| 112 | 13.51 | F 100% | 0.30 | 0.20 | 0.21 | 0.24 |
| 113 | 14.18 | F 94% | 0.41 | 0.67 | 0.68 | 0.59 |
| 114 | 14.41 | F 76% | 0.02 | 0.08 | 0.46 | 0.19 |
| 115 | 14.43 | F 83% | 0.10 | 0.21 | 0.30 | 0.20 |
| 116 | 14.76 | F 84% | 0.21 | 0.18 | 0.39 | 0.26 |
| 117 | 14.84 | F 84% | 0.16 | 0.38 | 0.30 | 0.28 |
| 118 | 14.99 | F 90% | 0.29 | 0.36 | 0.23 | 0.29 |
| 119 | 15.12 | F 92% | 0.32 | 0.34 | 0.07 | 0.24 |
| 120 | 15.52 | F 96% | −0.14 | −0.06 | 0.10 | −0.03 |
| 121 | 16.11 | F 97% | 0.35 | 0.42 | 0.40 | 0.39 |
| 122 | 16.27 | F 90% | 0.26 | 0.35 | 0.26 | 0.29 |
| 123 | 16.70 | F 88% | 0.10 | 0.24 | 0.19 | 0.17 |
| 124 | 17.06 | F 89% | 0.02 | 0.30 | 0.18 | 0.16 |
| 125 | 17.13 | F 89% | 0.08 | −0.17 | −0.16 | −0.08 |
| 126 | 17.37 | F 84% | 0.28 | 0.16 | 0.38 | 0.27 |
| 127 | 17.55 | F 84% | 0.26 | 0.25 | 0.05 | 0.19 |
| 128 | 17.76 | F 91% | 0.23 | 0.20 | 0.20 | 0.21 |
| 129 | 17.99 | F 91% | 0.25 | 0.23 | 0.26 | 0.25 |
| 130 | 17.99 | F 96% | 0.32 | 0.09 | 0.12 | 0.18 |
| 131 | 18.22 | F 92% | 0.23 | 0.55 | 0.33 | 0.37 |
| 132 | 18.49 | F 94% | 0.32 | −0.05 | 0.31 | 0.19 |
| 133 | 18.84 | F 85% | 0.15 | 0.26 | 0.22 | 0.21 |
| 134 | 18.95 | F 85% | −0.03 | 0.18 | 0.17 | 0.10 |
| 135 | 19.05 | F 88% | 0.20 | 0.12 | 0.11 | 0.15 |
| 136 | 19.12 | F 82% | 0.22 | 0.15 | 0.23 | 0.20 |
| 137 | 19.21 | F 82% | 0.10 | 0.41 | 0.30 | 0.27 |
| 138 | 19.34 | F 89% | 0.17 | 0.20 | 0.18 | 0.18 |
| 139 | 19.47 | F 76% | 0.20 | 0.46 | 0.36 | 0.34 |
| 140 | 19.90 | F 60% | 0.31 | 0.45 | 0.11 | 0.29 |
| 141 | 20.03 | F 90% | 0.14 | 0.29 | 0.25 | 0.23 |
| 142 | 21.43 | F 68% | 0.02 | 0.04 | 0.21 | 0.09 |
| 143 | 21.48 | F 53% | 0.19 | 0.17 | 0.32 | 0.23 |
| 144 | 22.43 | F 80% | −0.09 | 0.06 | −0.03 | −0.02 |
| 145 | 23.34 | Si 53% | −0.12 | 0.70 | 0.09 | 0.22 |
| 146 | 23.65 | Si 59% | 0.32 | −0.01 | 0.23 | 0.18 |
| 147 | 27.67 | F 99% | 0.11 | 0.04 | 0.03 | 0.06 |
| 148 | 37.12 | C 79% | −0.03 | 0.07 | −0.09 | −0.02 |
| 149 | 38.49 | C 78% | 0.07 | −0.11 | 0.07 | 0.01 |
| 150 | 40.12 | C 77% | 0.12 | 0.08 | 0.16 | 0.12 |

Over the whole mesh, with the branches numbered by frequency at each wave vector:

| Branch | Range (THz) | Mean γ | Its standard deviation | Heat capacity at 300 K (k) | Mostly |
| --- | --- | --- | --- | --- | --- |
| 1 | 0.07 to 0.68 | −0.44 | 2.31 | 0.989 | F 39% |
| 2 | 0.14 to 0.79 | 0.93 | 1.26 | 0.999 | F 38% |
| 3 | 0.28 to 0.87 | 1.22 | 1.60 | 0.999 | F 43% |
| 4 | 0.66 to 0.92 | 0.63 | 1.05 | 0.998 | F 44% |
| 5 | 0.86 to 1.00 | 0.81 | 0.97 | 0.998 | F 40% |
| 6 | 0.93 to 1.07 | 1.12 | 0.89 | 0.998 | F 41% |
| 7 | 1.02 to 1.15 | 1.33 | 0.90 | 0.997 | F 43% |
| 8 | 1.08 to 1.20 | 1.52 | 0.85 | 0.997 | F 43% |
| 9 | 1.15 to 1.28 | 1.32 | 0.73 | 0.997 | F 42% |
| 10 | 1.23 to 1.35 | 1.72 | 0.74 | 0.996 | F 45% |
| 11 | 1.29 to 1.40 | 1.72 | 0.54 | 0.996 | F 45% |
| 12 | 1.36 to 1.45 | 1.60 | 0.42 | 0.996 | F 45% |
| 13 | 1.41 to 1.50 | 1.51 | 0.49 | 0.995 | F 46% |
| 14 | 1.45 to 1.57 | 1.83 | 0.46 | 0.995 | F 49% |
| 15 | 1.52 to 1.65 | 1.81 | 0.41 | 0.995 | F 48% |
| 16 | 1.59 to 1.69 | 1.88 | 0.40 | 0.994 | F 48% |
| 17 | 1.65 to 1.74 | 1.79 | 0.46 | 0.994 | F 47% |
| 18 | 1.70 to 1.81 | 1.56 | 0.35 | 0.993 | F 51% |
| 19 | 1.76 to 1.87 | 1.64 | 0.38 | 0.993 | F 50% |
| 20 | 1.82 to 1.92 | 1.50 | 0.39 | 0.993 | F 47% |
| 21 | 1.87 to 1.98 | 1.45 | 0.36 | 0.992 | F 51% |
| 22 | 1.93 to 2.05 | 1.41 | 0.32 | 0.992 | F 53% |
| 23 | 2.01 to 2.16 | 1.45 | 0.29 | 0.991 | F 55% |
| 24 | 2.08 to 2.23 | 1.35 | 0.22 | 0.990 | F 58% |
| 25 | 2.18 to 2.31 | 1.30 | 0.23 | 0.989 | F 55% |
| 26 | 2.24 to 2.37 | 1.51 | 0.26 | 0.989 | F 62% |
| 27 | 2.27 to 2.40 | 1.53 | 0.25 | 0.988 | F 62% |
| 28 | 2.37 to 2.47 | 1.52 | 0.21 | 0.988 | F 64% |
| 29 | 2.44 to 2.53 | 1.55 | 0.24 | 0.987 | F 66% |
| 30 | 2.50 to 2.61 | 1.54 | 0.19 | 0.986 | F 63% |
| 31 | 2.56 to 2.67 | 1.58 | 0.25 | 0.985 | F 57% |
| 32 | 2.63 to 2.75 | 1.47 | 0.35 | 0.985 | F 60% |
| 33 | 2.71 to 2.83 | 1.38 | 0.28 | 0.984 | F 60% |
| 34 | 2.81 to 2.91 | 1.45 | 0.31 | 0.983 | F 68% |
| 35 | 2.87 to 2.98 | 1.37 | 0.33 | 0.982 | F 70% |
| 36 | 2.91 to 3.02 | 1.49 | 0.28 | 0.981 | F 73% |
| 37 | 2.97 to 3.08 | 1.68 | 0.21 | 0.981 | F 69% |
| 38 | 3.04 to 3.18 | 1.69 | 0.30 | 0.980 | F 66% |
| 39 | 3.12 to 3.24 | 1.56 | 0.31 | 0.979 | F 66% |
| 40 | 3.17 to 3.31 | 1.59 | 0.34 | 0.978 | F 67% |
| 41 | 3.28 to 3.39 | 1.75 | 0.22 | 0.977 | F 63% |
| 42 | 3.34 to 3.49 | 1.80 | 0.24 | 0.975 | F 64% |
| 43 | 3.44 to 3.60 | 1.65 | 0.37 | 0.974 | F 67% |
| 44 | 3.55 to 3.67 | 1.60 | 0.25 | 0.973 | F 62% |
| 45 | 3.65 to 3.82 | 1.78 | 0.28 | 0.971 | F 49% |
| 46 | 3.77 to 3.87 | 1.14 | 0.23 | 0.969 | F 54% |
| 47 | 3.86 to 3.97 | 1.16 | 0.29 | 0.968 | F 51% |
| 48 | 3.95 to 4.04 | 1.30 | 0.24 | 0.967 | F 55% |
| 49 | 3.97 to 4.12 | 1.16 | 0.24 | 0.966 | F 55% |
| 50 | 4.04 to 4.20 | 1.20 | 0.26 | 0.964 | F 57% |
| 51 | 4.32 to 4.40 | 1.35 | 0.12 | 0.960 | F 63% |
| 52 | 4.40 to 4.57 | 1.03 | 0.17 | 0.958 | F 52% |
| 53 | 4.50 to 4.78 | 0.97 | 0.23 | 0.955 | F 61% |
| 54 | 4.74 to 4.87 | 2.07 | 0.23 | 0.952 | F 74% |
| 55 | 4.86 to 4.95 | 1.19 | 0.16 | 0.950 | F 80% |
| 56 | 4.95 to 5.15 | 1.62 | 0.20 | 0.948 | Na 49% |
| 57 | 5.51 to 5.59 | 0.81 | 0.17 | 0.937 | F 74% |
| 58 | 5.55 to 5.71 | 0.91 | 0.16 | 0.935 | F 70% |
| 59 | 5.69 to 5.81 | 1.10 | 0.12 | 0.932 | Na 54% |
| 60 | 5.81 to 5.95 | 0.58 | 0.16 | 0.930 | F 65% |
| 61 | 5.86 to 6.04 | 0.43 | 0.15 | 0.928 | F 75% |
| 62 | 6.01 to 6.13 | 0.42 | 0.15 | 0.925 | F 82% |
| 63 | 6.09 to 6.27 | 0.72 | 0.18 | 0.923 | F 69% |
| 64 | 6.18 to 6.40 | 0.90 | 0.13 | 0.920 | F 62% |
| 65 | 6.35 to 6.48 | 0.92 | 0.10 | 0.917 | F 57% |
| 66 | 6.48 to 6.54 | 0.43 | 0.18 | 0.914 | F 87% |
| 67 | 6.55 to 6.68 | 1.21 | 0.17 | 0.912 | F 66% |
| 68 | 6.63 to 6.75 | 0.94 | 0.18 | 0.910 | F 71% |
| 69 | 6.70 to 6.86 | 0.68 | 0.21 | 0.908 | F 82% |
| 70 | 6.82 to 6.98 | 1.00 | 0.30 | 0.904 | F 69% |
| 71 | 6.93 to 7.06 | 1.27 | 0.32 | 0.902 | F 62% |
| 72 | 7.05 to 7.12 | 0.69 | 0.12 | 0.899 | F 83% |
| 73 | 7.12 to 7.20 | 0.66 | 0.11 | 0.897 | F 89% |
| 74 | 7.18 to 7.29 | 0.75 | 0.11 | 0.895 | F 86% |
| 75 | 7.26 to 7.35 | 0.64 | 0.09 | 0.894 | F 91% |
| 76 | 7.39 to 7.44 | 0.57 | 0.12 | 0.890 | F 91% |
| 77 | 7.43 to 7.50 | 0.26 | 0.07 | 0.889 | F 94% |
| 78 | 7.47 to 7.58 | 0.28 | 0.07 | 0.888 | F 93% |
| 79 | 7.53 to 7.64 | 0.27 | 0.05 | 0.886 | F 93% |
| 80 | 7.79 to 7.85 | 0.33 | 0.05 | 0.879 | F 84% |
| 81 | 7.84 to 7.96 | 0.32 | 0.10 | 0.877 | F 86% |
| 82 | 7.95 to 8.03 | 0.23 | 0.05 | 0.874 | F 87% |
| 83 | 8.02 to 8.15 | 0.32 | 0.05 | 0.872 | F 90% |
| 84 | 8.10 to 8.22 | 0.29 | 0.09 | 0.869 | F 90% |
| 85 | 8.20 to 8.28 | 0.34 | 0.06 | 0.867 | F 91% |
| 86 | 8.29 to 8.36 | 0.40 | 0.06 | 0.864 | F 89% |
| 87 | 8.44 to 8.51 | 0.65 | 0.06 | 0.860 | F 92% |
| 88 | 8.51 to 8.61 | 0.79 | 0.14 | 0.857 | F 87% |
| 89 | 8.59 to 8.68 | 0.89 | 0.18 | 0.855 | F 88% |
| 90 | 8.68 to 8.78 | 0.70 | 0.10 | 0.852 | F 92% |
| 91 | 8.76 to 8.90 | 0.90 | 0.21 | 0.849 | F 89% |
| 92 | 8.80 to 8.96 | 0.76 | 0.21 | 0.847 | F 91% |
| 93 | 8.90 to 9.07 | 0.88 | 0.19 | 0.844 | F 88% |
| 94 | 9.11 to 9.18 | 0.87 | 0.22 | 0.839 | F 92% |
| 95 | 9.18 to 9.28 | 0.78 | 0.20 | 0.837 | F 91% |
| 96 | 9.27 to 9.40 | 1.16 | 0.07 | 0.834 | F 86% |
| 97 | 9.39 to 9.62 | 0.28 | 0.12 | 0.827 | F 94% |
| 98 | 9.57 to 9.82 | 0.17 | 0.13 | 0.822 | F 90% |
| 99 | 9.81 to 9.91 | 0.41 | 0.11 | 0.817 | F 84% |
| 100 | 9.95 to 10.13 | 0.25 | 0.03 | 0.811 | F 89% |
| 101 | 10.32 to 10.45 | 0.38 | 0.02 | 0.798 | F 83% |
| 102 | 10.48 to 10.51 | 0.01 | 0.03 | 0.795 | F 97% |
| 103 | 10.68 to 10.73 | 0.15 | 0.02 | 0.788 | F 80% |
| 104 | 11.03 to 11.16 | 0.42 | 0.05 | 0.774 | F 89% |
| 105 | 11.19 to 11.36 | 0.32 | 0.05 | 0.768 | F 84% |
| 106 | 11.50 to 11.62 | 0.50 | 0.01 | 0.758 | F 94% |
| 107 | 11.87 to 11.94 | 0.12 | 0.01 | 0.745 | F 90% |
| 108 | 11.96 to 12.01 | 0.18 | 0.02 | 0.743 | F 96% |
| 109 | 12.22 to 12.28 | 0.25 | 0.01 | 0.733 | F 99% |
| 110 | 12.45 to 12.47 | 0.30 | 0.01 | 0.726 | F 99% |
| 111 | 13.12 to 13.12 | 0.00 | 0.00 | 0.701 | F 100% |
| 112 | 13.51 to 13.51 | 0.24 | 0.00 | 0.687 | F 100% |
| 113 | 14.16 to 14.22 | 0.58 | 0.02 | 0.662 | F 93% |
| 114 | 14.38 to 14.44 | 0.18 | 0.02 | 0.654 | F 82% |
| 115 | 14.43 to 14.63 | 0.21 | 0.02 | 0.649 | F 85% |
| 116 | 14.65 to 14.87 | 0.27 | 0.02 | 0.641 | F 81% |
| 117 | 14.84 to 14.97 | 0.30 | 0.02 | 0.635 | F 85% |
| 118 | 14.99 to 15.12 | 0.28 | 0.02 | 0.631 | F 87% |
| 119 | 15.12 to 15.17 | 0.25 | 0.02 | 0.627 | F 91% |
| 120 | 15.48 to 15.55 | −0.05 | 0.01 | 0.613 | F 96% |
| 121 | 16.06 to 16.15 | 0.41 | 0.01 | 0.591 | F 97% |
| 122 | 16.27 to 16.40 | 0.27 | 0.01 | 0.584 | F 90% |
| 123 | 16.70 to 16.88 | 0.17 | 0.01 | 0.567 | F 88% |
| 124 | 16.99 to 17.14 | 0.05 | 0.05 | 0.557 | F 89% |
| 125 | 17.13 to 17.31 | 0.06 | 0.05 | 0.551 | F 89% |
| 126 | 17.38 to 17.46 | 0.28 | 0.02 | 0.544 | F 85% |
| 127 | 17.52 to 17.74 | 0.16 | 0.01 | 0.537 | F 87% |
| 128 | 17.75 to 17.88 | 0.25 | 0.03 | 0.529 | F 93% |
| 129 | 17.91 to 18.00 | 0.21 | 0.03 | 0.524 | F 93% |
| 130 | 17.98 to 18.06 | 0.19 | 0.01 | 0.522 | F 94% |
| 131 | 18.22 to 18.37 | 0.35 | 0.02 | 0.513 | F 91% |
| 132 | 18.49 to 18.55 | 0.20 | 0.01 | 0.505 | F 94% |
| 133 | 18.84 to 18.91 | 0.15 | 0.04 | 0.492 | F 88% |
| 134 | 18.93 to 19.00 | 0.10 | 0.04 | 0.489 | F 87% |
| 135 | 19.01 to 19.09 | 0.15 | 0.03 | 0.486 | F 88% |
| 136 | 19.11 to 19.24 | 0.22 | 0.03 | 0.482 | F 82% |
| 137 | 19.22 to 19.32 | 0.18 | 0.05 | 0.477 | F 87% |
| 138 | 19.32 to 19.46 | 0.28 | 0.07 | 0.475 | F 81% |
| 139 | 19.44 to 19.76 | 0.32 | 0.02 | 0.468 | F 72% |
| 140 | 19.91 to 20.06 | 0.26 | 0.02 | 0.454 | F 76% |
| 141 | 20.04 to 20.31 | 0.25 | 0.01 | 0.449 | F 74% |
| 142 | 21.36 to 21.49 | 0.10 | 0.06 | 0.407 | F 68% |
| 143 | 21.46 to 21.81 | 0.21 | 0.06 | 0.402 | F 53% |
| 144 | 22.43 to 22.52 | −0.02 | 0.00 | 0.376 | F 80% |
| 145 | 23.34 to 23.63 | 0.22 | 0.01 | 0.347 | Si 54% |
| 146 | 23.66 to 24.03 | 0.17 | 0.01 | 0.336 | Si 59% |
| 147 | 27.67 to 27.67 | 0.06 | 0.00 | 0.240 | F 99% |
| 148 | 37.12 to 37.32 | −0.01 | 0.00 | 0.093 | C 79% |
| 149 | 38.49 to 38.71 | 0.01 | 0.00 | 0.080 | C 78% |
| 150 | 40.12 to 40.37 | 0.12 | 0.00 | 0.067 | C 77% |

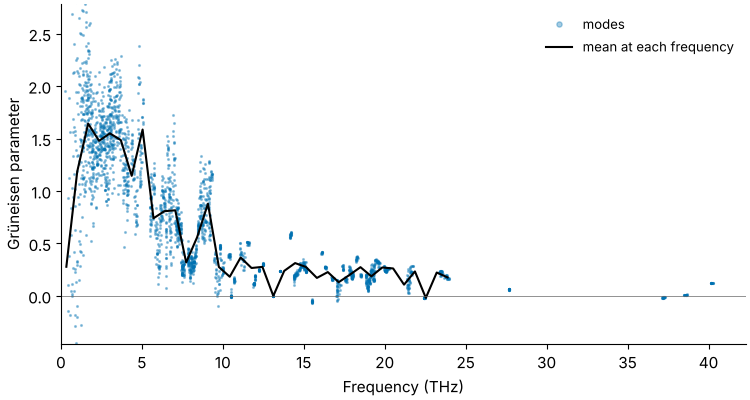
The volume Grüneisen parameters of 2,500 modes of S518 picked at random from the mesh, of which 37 lie outside the plot. A positive one softens as the crystal swells. Modes with a negative one hold 3.2% of the heat capacity at 300 K.

#### Expansion to first order

Warming at a fixed cell builds up a thermal pressure, positive in compression, whose slope with temperature is Σ c·γᵢ/V over the modes, where c is a mode's heat capacity. Letting the cell yield turns that into α = S·Σ c·γ/V. At 300 K, Cv = 2.4222 k per atom and V = 14.480 Å³ per atom, so Cv/V = 2.3095 MPa/K.

| Direction | γ, weighted by heat capacity | Thermal pressure's slope (MPa/K) | α (10⁻⁶/K) |
| --- | --- | --- | --- |
| xx | 1.090 | 2.518 | 54.66 |
| yy | 0.902 | 2.083 | 20.73 |
| zz | 0.715 | 1.652 | 9.00 |
| yz | 0.002 | 0.005 | 17.22 |
| xz | 0.157 | 0.362 | 24.35 |
| xy | −0.218 | −0.503 | −54.35 |

The first three add up to a volume coefficient of 84.4×10⁻⁶/K, and the shears are engineering strains. The tensor's principal values are −6.5, 20.4, 70.4×10⁻⁶/K. Zero-point motion alone swells the static cell by 1.18% in volume. The heat capacity at constant pressure adds T·V·α·C·α, which is 0.0730 k per atom at 300 K.

| T (K) | γ = αBV/Cv | α along a (10⁻⁶/K) | along b | along c | α volume | Volume over the static one (%) | Cp (J/(K mol of atoms)) |
| --- | --- | --- | --- | --- | --- | --- | --- |
| 30 | 0.943 | 22.46 | 0.33 | 1.02 | 18.04 | 1.201 | 3.538 |
| 40 | 1.027 | 29.26 | 1.03 | 2.47 | 27.36 | 1.223 | 4.935 |
| 50 | 1.058 | 34.47 | 1.70 | 3.90 | 35.29 | 1.255 | 6.188 |
| 75 | 1.042 | 42.57 | 3.35 | 7.13 | 50.02 | 1.363 | 8.933 |
| 100 | 0.992 | 46.83 | 4.79 | 9.75 | 59.84 | 1.501 | 11.253 |
| 125 | 0.944 | 49.32 | 5.93 | 11.78 | 66.65 | 1.659 | 13.206 |
| 150 | 0.903 | 50.92 | 6.81 | 13.34 | 71.55 | 1.833 | 14.857 |
| 200 | 0.841 | 52.85 | 8.03 | 15.52 | 77.98 | 2.208 | 17.454 |
| 250 | 0.800 | 53.93 | 8.82 | 16.88 | 81.87 | 2.608 | 19.347 |
| 300 | 0.772 | 54.61 | 9.35 | 17.78 | 84.39 | 3.024 | 20.746 |
| 350 | 0.753 | 55.06 | 9.72 | 18.40 | 86.09 | 3.451 | 21.803 |
| 400 | 0.739 | 55.37 | 9.99 | 18.83 | 87.29 | 3.884 | 22.622 |
| 450 | 0.728 | 55.60 | 10.18 | 19.15 | 88.17 | 4.323 | 23.274 |

Under 30 K the mesh is too coarse for the few modes that count. By 500 K the strain from warming has passed 1.7% in the mean or 3% in one direction, and a theory of first order gives no value.

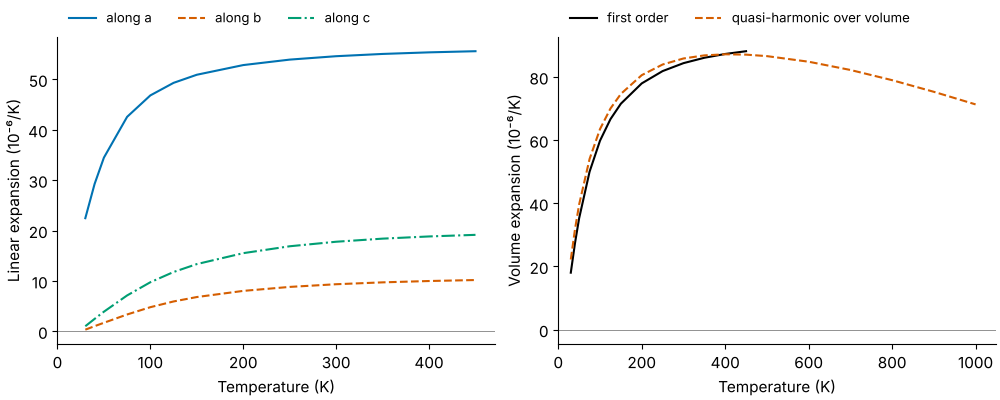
The coefficients of thermal expansion of S518, along the conventional cell's axes to first order (left) and of its volume (right). The first-order curves end before the strain from warming passes 1.7% in the mean or 3% in one direction. The quasi-harmonic curve ends where its least free energy leaves the volumes in the fit, or at 1,000 K.

#### The quasi-harmonic approximation over volume

At each of these volumes the cell's shape and the atoms were relaxed in the static potential, and the phonons were calculated again. Energies are in meV per atom, the static one being measured from the static minimum.

| Change (%) | Volume (Å³/atom) | Static energy | Static pressure (GPa) | Lowest mode (THz) | Mean (THz) | Phonons' free energy at 0 K | 300 K | 600 K | 900 K | In the fit |
| --- | --- | --- | --- | --- | --- | --- | --- | --- | --- | --- |
| −3.5 | 13.973 | 1.37 | 0.928 | 0.08 | 9.340 | 57.94 | 13.61 | −96.35 | −243.66 | yes |
| −2.0 | 14.190 | 0.42 | 0.487 | 0.09 | 9.278 | 57.56 | 12.67 | −98.11 | −246.26 | yes |
| −1.0 | 14.335 | 0.10 | 0.229 | 0.08 | 9.236 | 57.29 | 11.92 | −99.52 | −248.35 | yes |
| 0.0 | 14.480 | 0.00 | 0.000 | 0.07 | 9.198 | 57.06 | 11.30 | −100.67 | −250.06 | yes |
| 1.0 | 14.625 | 0.09 | −0.203 | 0.08 | 9.163 | 56.84 | 10.75 | −101.71 | −251.60 | yes |
| 2.0 | 14.769 | 0.36 | −0.387 | 0.07 | 9.129 | 56.63 | 10.14 | −102.86 | −253.30 | yes |
| 3.5 | 14.987 | 1.06 | −0.645 | 0.06 | 9.083 | 56.35 | 9.46 | −104.14 | −255.18 | yes |
| 5.0 | 15.204 | 2.10 | −0.877 | 0.04 | 9.038 | 56.07 | 8.54 | −105.90 | −257.80 | yes |
| 7.0 | 15.493 | 3.91 | −1.110 | 0.04 | 8.991 | 55.77 | 7.56 | −107.77 | −260.58 | yes |
| 9.5 | 15.855 | 6.65 | −1.313 | 0.06 | 8.946 | 55.50 | 6.73 | −109.34 | −262.91 | yes |

The static energy is fitted by a third-order Birch–Murnaghan curve, which gives the calculated pressures within 0.02 GPa, and the phonons' free energy by a parabola, which misses it at 300 K by at most 0.121 meV per atom. Their sum F is least at the equilibrium volume. There B = V·∂²F/∂V², α = (∂s/∂V)/B with s the entropy, and Cp = Cv + T·V·B·α².

| T (K) | Volume (Å³/atom) | B (GPa) | α volume (10⁻⁶/K) | The same to first order | Cp (J/(K mol of atoms)) |
| --- | --- | --- | --- | --- | --- |
| 0 | 14.6474 | 21.5 | 0.0 | 0.0 | 0.000 |
| 50 | 14.6601 | 21.3 | 39.6 | 35.3 | 6.252 |
| 75 | 14.6775 | 21.2 | 54.1 | 50.0 | 8.983 |
| 100 | 14.6992 | 21.0 | 63.5 | 59.8 | 11.284 |
| 125 | 14.7237 | 20.8 | 70.0 | 66.6 | 13.216 |
| 150 | 14.7505 | 20.7 | 74.7 | 71.5 | 14.846 |
| 200 | 14.8079 | 20.3 | 80.6 | 78.0 | 17.399 |
| 250 | 14.8691 | 20.0 | 84.0 | 81.9 | 19.245 |
| 300 | 14.9326 | 19.7 | 85.9 | 84.4 | 20.594 |
| 350 | 14.9971 | 19.4 | 86.8 | 86.1 | 21.597 |
| 400 | 15.0625 | 19.1 | 87.2 | 87.3 | 22.358 |
| 450 | 15.1284 | 18.9 | 87.1 | 88.2 | 22.947 |
| 500 | 15.1943 | 18.7 | 86.6 | none | 23.411 |
| 600 | 15.3251 | 18.4 | 84.8 | none | 24.083 |
| 700 | 15.4536 | 18.1 | 82.2 | none | 24.532 |
| 800 | 15.5787 | 18.0 | 79.0 | none | 24.839 |
| 900 | 15.6997 | 18.0 | 75.3 | none | 25.050 |
| 1000 | 15.8150 | 18.1 | 71.3 | none | 25.195 |

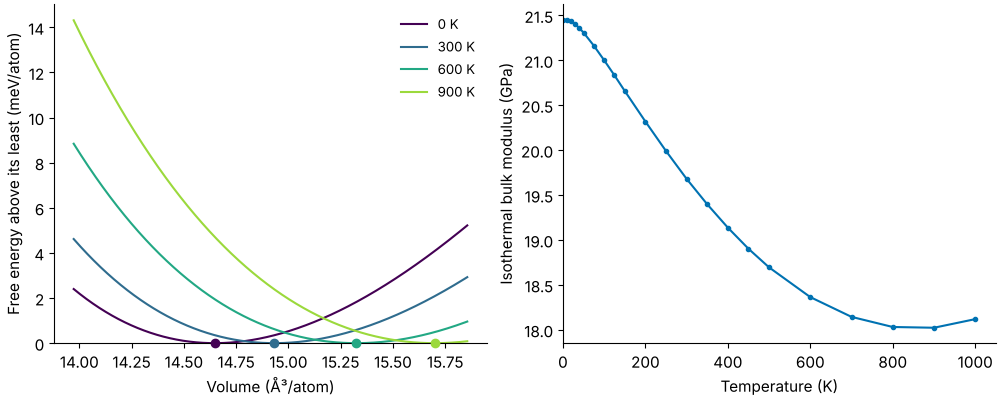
The fitted quasi-harmonic free energy of S518 against volume, each curve measured from its own lowest value, with a dot on each minimum that lies inside the range (left). The bulk modulus is the curvature at the minimum (right).

#### Error bars

The first-order calculation was repeated with a supercell of 1100 atoms, a mesh of 6×6×4 and strains of ±1.0%. Its lowest mode is 0.20i THz. At 300 K the two runs give the following.

| Run | α along a (10⁻⁶/K) | along b | along c | α volume | γ = αBV/Cv | Static B (GPa) | Cp (J/(K mol of atoms)) | Entropy (J/(K mol of atoms)) |
| --- | --- | --- | --- | --- | --- | --- | --- | --- |
| Main | 54.61 | 9.35 | 17.78 | 84.39 | 0.77 | 21.14 | 20.75 | 27.72 |
| Repeated | 51.67 | 17.42 | 9.90 | 81.85 | 0.76 | 21.36 | 20.67 | 27.74 |

The fit over volume was repeated without an outer volume.

| Fit | B (GPa) | α volume (10⁻⁶/K) |
| --- | --- | --- |
| All volumes | 19.68 | 85.87 |
| Without the smallest | 19.85 | 85.53 |
| Without the largest | 19.10 | 90.88 |

| Value | Source | Arithmetic | Change |
| --- | --- | --- | --- |
| Volume expansion, first order (10⁻⁶/K) | supercell, mesh and strain | 81.85 − 84.39 | −2.54 |
| Volume expansion, first order (10⁻⁶/K) | the two theories | 85.87 − 84.39 | 1.48 |
| Volume expansion, quasi-harmonic over volume (10⁻⁶/K) | the two theories | 84.39 − 85.87 | −1.48 |
| Volume expansion, quasi-harmonic over volume (10⁻⁶/K) | the fit's range | 90.88 − 85.87 | 5.01 |
| Grüneisen parameter, αBV/Cv | supercell, mesh and strain | 0.76 − 0.77 | −0.01 |
| Grüneisen parameter, αBV/Cv | the two theories | 1.48 × 0.0092, which is BV/Cv in 10⁶ K | 0.01 |
| Cp (J/(K mol of atoms)) | supercell, mesh and strain | 20.67 − 20.75 | −0.08 |
| Cp (J/(K mol of atoms)) | the expansion's bar | 2 × 2.94/97.29 × 0.61, which is Cp − Cv; 97.29 is the sum of the principal expansions without their signs | 0.04 |
| Vibrational entropy (J/(K mol of atoms)) | supercell, mesh and strain | 27.74 − 27.72 | 0.02 |
| Static bulk modulus (GPa) | supercell, mesh and strain | 21.36 − 21.14 | 0.22 |
| Bulk modulus, quasi-harmonic over volume (GPa) | the fit's range | 19.10 − 19.68 | −0.58 |

A value's bar is the root of the sum of the squares of its changes, and at least one in the last place that is printed.

### The polymorph's values

| At 300 K | Value | Error bar | The bar covers |
| --- | --- | --- | --- |
| Volume expansion, first order (10⁻⁶/K) | 84.4 | ±2.9 | supercell, mesh and strain; the two theories |
| Volume expansion, quasi-harmonic over volume (10⁻⁶/K) | 85.9 | ±5.2 | the two theories; the fit's range |
| Grüneisen parameter, αBV/Cv | 0.77 | ±0.01 | supercell, mesh and strain; the two theories |
| Cp (J/(K mol of atoms)) | 20.75 | ±0.09 | supercell, mesh and strain; the expansion's bar |
| Vibrational entropy (J/(K mol of atoms)) | 27.72 | ±0.02 | supercell, mesh and strain |
| Static bulk modulus (GPa) | 21.1 | ±0.2 | supercell, mesh and strain |
| Bulk modulus, quasi-harmonic over volume (GPa) | 19.7 | ±0.6 | the fit's range |
| Cp (J/(g K)) | 0.478 | ±0.002 | supercell, mesh and strain; the expansion's bar |
| Debye temperature of the hot limit, from the mean square frequency (K) | 739 | not calculated | nothing |

The linear expansion of S518 at 300 K, to first order and in 10⁻⁶/K, is:

| Run | Along a | Along b | Along c | Least principal value | Middle | Greatest |
| --- | --- | --- | --- | --- | --- | --- |
| Main | 54.6 | 9.4 | 17.8 | −6.5 | 20.4 | 70.4 |
| Repeated with other settings | 51.7 | 17.4 | 9.9 | 4.9 | 17.1 | 59.9 |

As a test, six supercells were drawn from the harmonic phonons' own distribution of displacements, with zero-point motion. This is the rms force that the harmonic constants miss in them, as a share of the whole, at the first of 100, 300 and 600 K where it passes 40%. The test's supercell is smaller than the phonons', and has harmonic constants of its own. A large share need not shift an element's mean frequency much.

| T (K) | All atoms of S518 | C | F | Na | Si | Mn | Se | Pt | Pb |
| --- | --- | --- | --- | --- | --- | --- | --- | --- | --- |
| 300 | 62% | 28% | 67% | 95% | 25% | 26% | 40% | 27% | 43% |

No bar covers anharmonicity beyond the quasi-harmonic level or the functional's error. The potential has no spins, so magnetic order, its heat capacity and its coupling to the lattice are left out. In S518 62% of the rms force at 300 K isn't harmonic, so its values at that temperature and above are rough. No separate long-range electric term is added to the phonons, so the splitting of longitudinal from transverse optical modes is missing at Γ and rough near it. Values above room temperature assume that the phase survives.

## Inelastic neutron scattering of polymorph S518

The phonons here are calculated in the learned interatomic potential that was used for the structure search.

A neutron that creates a phonon loses that phonon's energy, so the scattering at each momentum transfer Q maps the spectrum. For one mode of angular frequency ω and eigenvector e, the strength is |Σ b·exp(−Q·U·Q/2)·(Q·e)/√m|²·(n + 1)·ħ/(2ω). Σ runs over the primitive cell's N atoms, b is the natural element's coherent scattering length in pymatgen's table, U the atom's mean square displacement, m its mass and n the mode's occupation. The dynamical matrix is taken at Q with the atoms' positions in its phases, so e already holds the phase factor through which the atoms interfere. S(Q, E) is the sum of the strengths in an energy bin, averaged over the directions of Q, and divided by N and by the bin's width. Modes under 0.1 THz are left out.

### Polymorph S518

The phonons are the learned potential's, from a supercell of 2800 atoms. In each of 40 shells of Q, 0.25 1/Å thick, 100 vectors were drawn at random. The table gives S(Q, E) in thousandths of fm² per meV and atom, averaged over ranges of Q in 1/Å. Empty rows are skipped. Below the optical modes the scattering comes from few of the vectors, and is the least sure. Warming fills the low modes, but its thermal factor also weakens every one-phonon line, so the warm spectrum can lie under the cold one at high energies.

| Energy (meV) | 20 K, Q 0 to 2 | 20 K, Q 2 to 4 | 20 K, Q 4 to 6 | 20 K, Q 6 to 8 | 20 K, Q 8 to 10 | 300 K, Q 2 to 10 |
| --- | --- | --- | --- | --- | --- | --- |
| 0.0 to 2.6 | 3.3 | 48.1 | 93.5 | 199.7 | 307.0 | 499.2 |
| 2.6 to 5.2 | 9.7 | 110.3 | 270.4 | 467.2 | 626.4 | 688.7 |
| 5.2 to 7.8 | 10.2 | 91.9 | 210.0 | 366.2 | 490.0 | 352.7 |
| 7.8 to 10.4 | 6.4 | 60.6 | 143.0 | 238.6 | 337.2 | 178.2 |
| 10.4 to 13.0 | 4.8 | 48.9 | 115.6 | 195.9 | 265.6 | 129.0 |
| 13.0 to 15.5 | 3.3 | 31.0 | 72.0 | 120.8 | 165.1 | 69.6 |
| 15.5 to 18.1 | 2.2 | 20.8 | 51.5 | 81.9 | 117.2 | 45.9 |
| 18.1 to 20.7 | 1.2 | 13.6 | 33.4 | 55.6 | 77.8 | 26.5 |
| 20.7 to 23.3 | 0.9 | 6.5 | 15.1 | 25.8 | 36.8 | 11.7 |
| 23.3 to 25.9 | 2.5 | 14.4 | 34.8 | 57.9 | 82.7 | 22.0 |
| 25.9 to 28.5 | 2.2 | 14.2 | 34.5 | 58.1 | 79.7 | 22.5 |
| 28.5 to 31.1 | 2.5 | 19.8 | 48.1 | 81.8 | 109.3 | 28.4 |
| 31.1 to 33.7 | 1.7 | 12.5 | 30.7 | 53.5 | 72.0 | 17.8 |
| 33.7 to 36.3 | 2.2 | 13.7 | 35.3 | 60.8 | 82.9 | 21.8 |
| 36.3 to 38.9 | 2.5 | 10.8 | 28.4 | 51.1 | 66.3 | 16.3 |
| 38.9 to 41.5 | 1.6 | 6.5 | 17.3 | 28.8 | 41.1 | 9.9 |
| 41.5 to 44.1 | 0.9 | 3.4 | 9.3 | 17.1 | 21.6 | 4.4 |
| 44.1 to 46.6 | 1.0 | 3.6 | 9.8 | 17.7 | 25.1 | 5.6 |
| 46.6 to 49.2 | 0.6 | 2.8 | 7.4 | 12.8 | 16.4 | 4.1 |
| 49.2 to 51.8 | 1.4 | 4.9 | 14.0 | 24.1 | 31.6 | 6.9 |
| 51.8 to 54.4 | 0.2 | 1.3 | 3.6 | 4.9 | 6.1 | 0.6 |
| 54.4 to 57.0 | 0.2 | 1.2 | 3.4 | 5.3 | 6.5 | 0.7 |
| 57.0 to 59.6 | 0.2 | 1.7 | 4.3 | 6.9 | 11.0 | 2.8 |
| 59.6 to 62.2 | 0.7 | 4.8 | 13.5 | 23.4 | 32.4 | 7.6 |
| 62.2 to 64.8 | 0.3 | 2.8 | 7.5 | 12.2 | 16.8 | 3.7 |
| 64.8 to 67.4 | 0.1 | 1.4 | 3.4 | 6.0 | 8.4 | 1.9 |
| 67.4 to 70.0 | 0.3 | 2.0 | 5.4 | 8.5 | 13.2 | 3.1 |
| 70.0 to 72.6 | 0.5 | 3.1 | 8.2 | 13.4 | 19.9 | 4.4 |
| 72.6 to 75.2 | 0.8 | 3.8 | 10.4 | 17.6 | 25.5 | 5.4 |
| 75.2 to 77.7 | 0.4 | 1.9 | 5.1 | 8.4 | 13.2 | 2.8 |
| 77.7 to 80.3 | 0.8 | 4.0 | 16.3 | 22.4 | 31.1 | 5.0 |
| 80.3 to 82.9 | 0.4 | 1.4 | 4.0 | 7.2 | 10.3 | 2.1 |
| 82.9 to 85.5 | 0.2 | 0.6 | 1.9 | 3.3 | 4.2 | 1.0 |
| 88.1 to 90.7 | 0.2 | 1.6 | 3.1 | 6.3 | 8.6 | 1.9 |
| 90.7 to 93.3 | 0.2 | 0.8 | 1.8 | 3.4 | 4.6 | 0.8 |
| 95.9 to 98.5 | 0.1 | 1.0 | 1.5 | 3.9 | 4.7 | 1.2 |
| 98.5 to 101.1 | 0.0 | 0.4 | 0.7 | 1.4 | 1.9 | 0.5 |
| 114.0 to 116.6 | 0.2 | 0.5 | 2.1 | 2.6 | 3.5 | 0.4 |
| 152.9 to 155.5 | 0.1 | 1.4 | 2.0 | 4.6 | 6.2 | 0.9 |
| 158.1 to 160.7 | 0.1 | 1.3 | 2.1 | 4.2 | 6.2 | 1.0 |
| 165.8 to 168.4 | 0.1 | 1.4 | 2.0 | 3.5 | 6.0 | 0.8 |

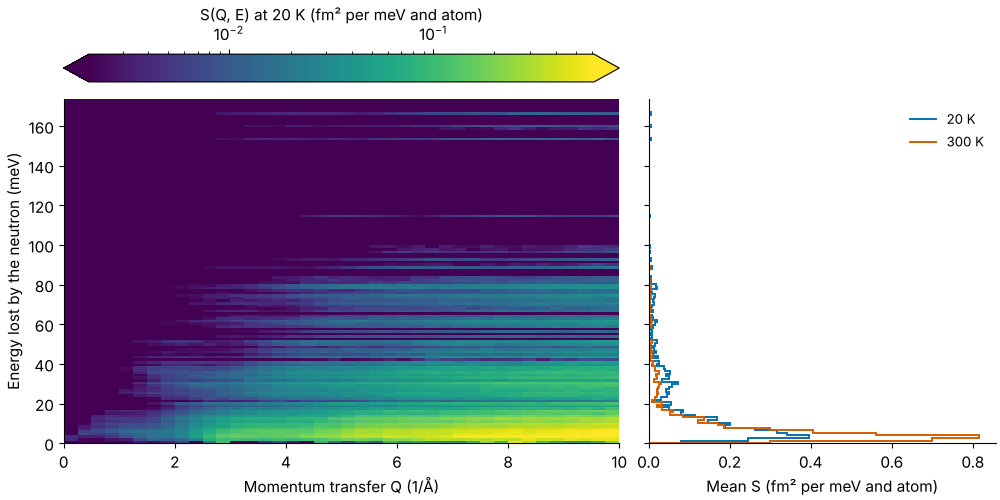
The coherent one-phonon scattering by a powder of S518 at 20 K (left, on a logarithmic scale), and its mean over Q from 2 to 10 1/Å at two temperatures (right). The speckle comes from sampling 100 vectors in each shell of Q.

These are the peaks of the mean spectrum at 20 K. A peak is a bin, 1.30 meV wide, that stands over three combined standard errors above the dip between it and any higher one. The search starts after the first bin that lies wholly above 0.1 THz, and at most the ten highest are listed.

| Energy (meV) | THz | S (fm² per meV and atom) | Standard error of S over ten batches of directions |
| --- | --- | --- | --- |
| 3.2 | 0.78 | 0.3961 | ±0.0050 |
| 9.7 | 2.35 | 0.2010 | ±0.0012 |
| 12.3 | 2.98 | 0.1676 | ±0.0011 |
| 16.2 | 3.92 | 0.0857 | ±0.0009 |
| 20.1 | 4.86 | 0.0552 | ±0.0008 |
| 25.3 | 6.11 | 0.0507 | ±0.0005 |
| 30.4 | 7.36 | 0.0723 | ±0.0011 |
| 33.0 | 7.99 | 0.0514 | ±0.0006 |
| 35.6 | 8.62 | 0.0530 | ±0.0007 |
| 40.8 | 9.87 | 0.0257 | ±0.0006 |

### Limits

As a test, six supercells were drawn from the harmonic phonons' own distribution of displacements, with zero-point motion. This is the rms force that the harmonic constants miss in them, as a share of the whole, at the first of 100, 300 and 600 K where it passes 40%. The test's supercell is smaller than the phonons', and has harmonic constants of its own. A large share need not shift an element's mean frequency much.

| T (K) | All atoms of S518 | C | F | Na | Si | Mn | Se | Pt | Pb |
| --- | --- | --- | --- | --- | --- | --- | --- | --- | --- |
| 300 | 62% | 28% | 67% | 95% | 25% | 26% | 40% | 27% | 43% |

The bars cover the sampling alone. Incoherent scattering, absorption, scattering by several phonons and the modes' widths are left out, as is which Q and E an instrument can reach. In S518 62% of the rms force at 300 K isn't harmonic, so its values at that temperature and above are rough. No separate long-range electric term is added to the phonons, so the splitting of longitudinal from transverse optical modes is missing at Γ and rough near it. The potential has no spins, and magnetic scattering is left out.

## Powder patterns and thermal motion of polymorph S518

DFT here is VASP in r²SCAN+rVV10.

The phonons here are calculated in the learned interatomic potential that was used for the structure search.

A powder pattern is how a laboratory would recognise the phase. The lines' places follow from the cell by Bragg's law, λ = 2d sin θ, and their strengths from the structure factor F = Σ f·exp(−2π² g·U·g)·exp(2πi g·r), summed over the atoms. Here g is the reciprocal vector of length 1/d, r an atom's place, U its tensor of mean square displacements, and f its scattering strength. For X-rays f starts at the atomic number and falls with sin θ/λ, and for neutrons it's a fixed length, which doesn't grow with the atomic number. Both come from standard tables for neutral, natural atoms. The wavelength is set to λ = 1.5406 Å (copper Kα₁) throughout.

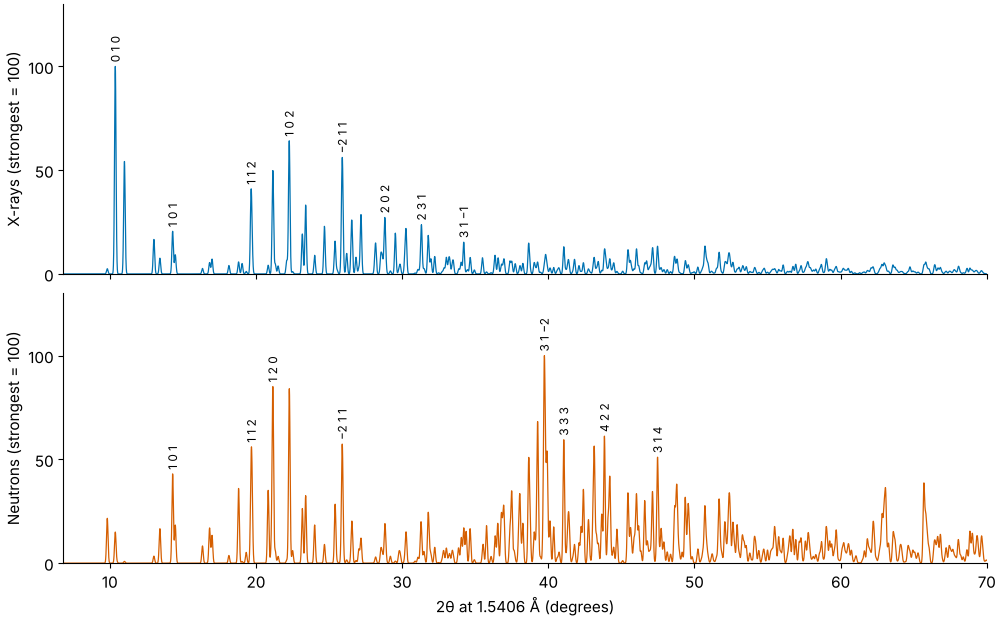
The calculated powder pattern of S518, for X-rays (top) and neutrons (bottom). Lines are given a full width of 0.12°, and some strong peaks are labelled, in the conventional cell of S518, by the reflection that adds the most at their top.

### Polymorph S518

DFT's static cell, in P1, has a = 8.555, b = 9.600 and c = 9.849 Å, with α = 65.3°, β = 83.3° and γ = 74.9°. The thermal strain comes from the learned potential's phonons in twelve strained cells. To first order it is the elastic compliance times Σ E·γ/V, where E is a mode's energy with its zero-point part, γ its Grüneisen tensor and V the volume. At 300 K that gives 1.77%, 0.39% and 0.71% along a, b and c. The cell then has a = 8.706, b = 9.638 and c = 9.919 Å, with α = 65.1°, β = 83.3° and γ = 75.6°, which is 3.0% larger in volume. The fractional coordinates are left as DFT's.

#### Thermal motion

An atom of mass m has U = Σ E·e·e*/(m·ω²), averaged over the mesh's wave vectors and summed over the branches, where E is a mode's energy with its zero-point part and e the atom's part of its eigenvector. These come from the learned potential's harmonic phonons, on a mesh of 8×8×6. A finite mesh misses a little of the longest waves' motion. At 300 K the distinct sites have the following, in Å², with B = 8π²U for the mean.

| Element and Wyckoff letter | x | y | z | Least U | Middle | Greatest | Mean U | B |
| --- | --- | --- | --- | --- | --- | --- | --- | --- |
| C a | 0.9048 | 0.6370 | 0.1110 | 0.0223 | 0.0397 | 0.0405 | 0.0342 | 2.70 |
| F a | 0.8833 | 0.1733 | 0.8241 | 0.0156 | 0.0220 | 0.0518 | 0.0298 | 2.35 |
| F a | 0.1210 | 0.4871 | 0.4908 | 0.0213 | 0.0350 | 0.0663 | 0.0409 | 3.23 |
| F a | 0.7530 | 0.8525 | 0.5390 | 0.0137 | 0.0249 | 0.0970 | 0.0452 | 3.57 |
| F a | 0.4518 | 0.9055 | 0.5022 | 0.0182 | 0.0241 | 0.0376 | 0.0266 | 2.10 |
| F a | 0.5100 | 0.6832 | 0.4054 | 0.0133 | 0.0353 | 0.0560 | 0.0349 | 2.75 |
| F a | 0.8134 | 0.6374 | 0.4403 | 0.0157 | 0.0316 | 0.0670 | 0.0381 | 3.01 |
| F a | 0.2442 | 0.6256 | 0.5957 | 0.0193 | 0.0385 | 0.0452 | 0.0343 | 2.71 |
| F a | 0.0843 | 0.0682 | 0.0772 | 0.0148 | 0.0200 | 0.0325 | 0.0224 | 1.77 |
| F a | 0.2767 | 0.5080 | 0.1688 | 0.0137 | 0.0284 | 0.0612 | 0.0344 | 2.72 |
| F a | 0.2189 | 0.3471 | 0.0120 | 0.0151 | 0.0214 | 0.1031 | 0.0465 | 3.67 |
| F a | 0.5615 | 0.8273 | 0.8364 | 0.0135 | 0.0325 | 0.0562 | 0.0341 | 2.69 |
| F a | 0.4579 | 0.8301 | 0.0784 | 0.0135 | 0.0245 | 0.0261 | 0.0214 | 1.69 |
| F a | 0.4027 | 0.1083 | 0.9702 | 0.0129 | 0.0221 | 0.0296 | 0.0215 | 1.70 |
| F a | 0.5001 | 0.1131 | 0.7304 | 0.0152 | 0.0314 | 0.0484 | 0.0316 | 2.50 |
| F a | 0.5836 | 0.4905 | 0.0669 | 0.0148 | 0.0291 | 0.0549 | 0.0329 | 2.60 |
| F a | 0.5485 | 0.3373 | 0.9031 | 0.0153 | 0.0251 | 0.0296 | 0.0233 | 1.84 |
| F a | 0.9154 | 0.6821 | 0.9618 | 0.0328 | 0.0505 | 0.1032 | 0.0622 | 4.91 |
| F a | 0.8882 | 0.3604 | 0.9530 | 0.0150 | 0.0202 | 0.0392 | 0.0248 | 1.96 |
| F a | 0.0952 | 0.9212 | 0.4965 | 0.0149 | 0.0311 | 0.0810 | 0.0424 | 3.34 |
| F a | 0.1222 | 0.1154 | 0.6177 | 0.0177 | 0.0388 | 0.0418 | 0.0328 | 2.59 |
| F a | 0.8735 | 0.3475 | 0.4508 | 0.0147 | 0.0230 | 0.0489 | 0.0288 | 2.28 |
| F a | 0.8355 | 0.1533 | 0.3182 | 0.0157 | 0.0299 | 0.0533 | 0.0330 | 2.60 |
| F a | 0.5277 | 0.3518 | 0.4399 | 0.0165 | 0.0239 | 0.0409 | 0.0271 | 2.14 |
| F a | 0.9686 | 0.7295 | 0.1458 | 0.0251 | 0.0661 | 0.1097 | 0.0670 | 5.29 |
| F a | 0.8029 | 0.0816 | 0.6101 | 0.0189 | 0.0197 | 0.0285 | 0.0224 | 1.77 |
| F a | 0.1498 | 0.1972 | 0.3243 | 0.0168 | 0.0267 | 0.0466 | 0.0300 | 2.37 |
| F a | 0.4756 | 0.2140 | 0.2032 | 0.0175 | 0.0260 | 0.0460 | 0.0298 | 2.36 |
| F a | 0.3283 | 0.6190 | 0.8711 | 0.0165 | 0.0438 | 0.0978 | 0.0527 | 4.16 |
| F a | 0.9805 | 0.4895 | 0.1763 | 0.0259 | 0.0420 | 0.1324 | 0.0668 | 5.27 |
| F a | 0.7497 | 0.6543 | 0.1509 | 0.0212 | 0.0533 | 0.0850 | 0.0531 | 4.20 |
| F a | 0.2974 | 0.9757 | 0.8599 | 0.0152 | 0.0259 | 0.0413 | 0.0275 | 2.17 |
| F a | 0.6698 | 0.9659 | 0.9477 | 0.0167 | 0.0330 | 0.0440 | 0.0312 | 2.46 |
| F a | 0.6154 | 0.6201 | 0.6592 | 0.0160 | 0.0448 | 0.0703 | 0.0437 | 3.45 |
| F a | 0.6422 | 0.9146 | 0.2856 | 0.0159 | 0.0340 | 0.0850 | 0.0450 | 3.55 |
| F a | 0.9843 | 0.5718 | 0.6876 | 0.0198 | 0.0358 | 0.0661 | 0.0405 | 3.20 |
| F a | 0.1951 | 0.7341 | 0.3270 | 0.0268 | 0.0288 | 0.0509 | 0.0355 | 2.81 |
| Na a | 0.5874 | 0.1122 | 0.4514 | 0.0194 | 0.0331 | 0.0506 | 0.0344 | 2.71 |
| Na a | 0.7369 | 0.6037 | 0.8549 | 0.0175 | 0.0290 | 0.0558 | 0.0341 | 2.69 |
| Na a | 0.4629 | 0.5811 | 0.2492 | 0.0160 | 0.0175 | 0.0613 | 0.0316 | 2.49 |
| Na a | 0.2874 | 0.8607 | 0.7060 | 0.0197 | 0.0236 | 0.0580 | 0.0338 | 2.67 |
| Si a | 0.4885 | 0.9642 | 0.9040 | 0.0124 | 0.0152 | 0.0174 | 0.0150 | 1.18 |
| Mn a | 0.6342 | 0.7661 | 0.4730 | 0.0117 | 0.0146 | 0.0223 | 0.0162 | 1.28 |
| Se a | 0.0709 | 0.6674 | 0.4995 | 0.0150 | 0.0195 | 0.0304 | 0.0216 | 1.71 |
| Pt a | 0.4016 | 0.4206 | 0.0364 | 0.0111 | 0.0142 | 0.0200 | 0.0151 | 1.19 |
| Pt a | 0.9788 | 0.1371 | 0.4685 | 0.0124 | 0.0168 | 0.0197 | 0.0163 | 1.29 |
| Pb a | 0.1134 | 0.2568 | 0.8330 | 0.0140 | 0.0156 | 0.0253 | 0.0183 | 1.44 |
| Pb a | 0.3089 | 0.0042 | 0.2313 | 0.0143 | 0.0178 | 0.0236 | 0.0186 | 1.46 |
| Pb a | 0.6506 | 0.3309 | 0.6368 | 0.0128 | 0.0251 | 0.0293 | 0.0224 | 1.77 |
| Pb a | 0.7886 | 0.1362 | 0.0670 | 0.0140 | 0.0172 | 0.0274 | 0.0195 | 1.54 |

| T (K) | Mean U of C | Mean U of F | Mean U of Na | Mean U of Si | Mean U of Mn | Mean U of Se | Mean U of Pt | Mean U of Pb |
| --- | --- | --- | --- | --- | --- | --- | --- | --- |
| 0 | 0.0044 | 0.0055 | 0.0058 | 0.0022 | 0.0020 | 0.0023 | 0.0013 | 0.0016 |
| 100 | 0.0125 | 0.0136 | 0.0126 | 0.0057 | 0.0059 | 0.0076 | 0.0054 | 0.0067 |
| 200 | 0.0232 | 0.0249 | 0.0228 | 0.0103 | 0.0110 | 0.0145 | 0.0105 | 0.0132 |
| 300 | 0.0342 | 0.0365 | 0.0335 | 0.0150 | 0.0162 | 0.0216 | 0.0157 | 0.0197 |
| 400 | 0.0451 | 0.0483 | 0.0443 | 0.0197 | 0.0215 | 0.0287 | 0.0209 | 0.0262 |
| 600 | 0.0672 | 0.0720 | 0.0661 | 0.0293 | 0.0321 | 0.0430 | 0.0313 | 0.0393 |
| 900 | 0.1004 | 0.1077 | 0.0988 | 0.0438 | 0.0481 | 0.0644 | 0.0470 | 0.0589 |

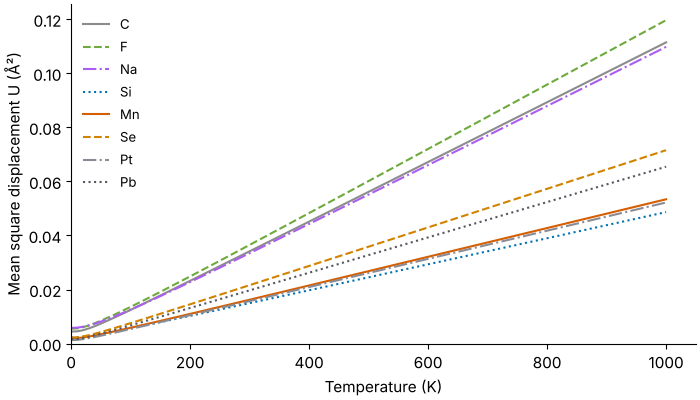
The harmonic mean square displacement along one direction in S518, averaged over directions and over each element's atoms. What remains at 0 K is zero-point motion.

#### The strongest X-ray line, worked through

For 0 1 0, d = 8.5203 Å, so 2θ = 10.37° and sin θ/λ = 0.0587 per Å. Each element's sum is over its atoms in the calculated cell of 50, and holds their phases and thermal factors.

| Element | f (electrons) | Sum, real part | Imaginary part |
| --- | --- | --- | --- |
| C | 5.66 | −0.645 | −0.750 |
| F | 8.75 | −0.461 | −1.630 |
| Na | 10.44 | −0.265 | −1.208 |
| Si | 13.24 | 0.971 | −0.223 |
| Mn | 24.04 | 0.101 | −0.992 |
| Se | 33.03 | −0.494 | −0.865 |
| Pt | 76.54 | −0.226 | 1.232 |
| Pb | 80.33 | 1.119 | 2.638 |

Adding f times each sum gives |F| = 228.1 electrons. The line's strength is |F|² times the number of equivalent reflections, 2, times the Lorentz and polarisation factor (1 + cos²2θ)/(sin²θ·cos θ) = 241.7. Neutrons have the same form without the factor 1 + cos²2θ.

#### Lines

From 2θ = 3.1° to 70°, 540 distinct reflections reach 1% of the strongest for X-rays or for neutrons. These are the 150 strongest. Reflections that overlap are listed apart.

| h k l | d (Å) | 2θ (°) | Equivalents | X-ray F (electrons) | X-ray strength (strongest = 100) | Neutron F (fm) | Neutron strength (strongest = 100) |
| --- | --- | --- | --- | --- | --- | --- | --- |
| 0 0 1 | 8.9938 | 9.83 | 2 | 34.3 | 2.5 | 15.9 | 26.9 |
| 0 1 0 | 8.5203 | 10.37 | 2 | 228.1 | 100.0 | 13.9 | 18.6 |
| 0 1 1 | 8.0369 | 11.00 | 2 | 178.2 | 54.2 | 3.5 | 1.1 |
| 1 1 0 | 6.7960 | 13.02 | 2 | 117.1 | 16.6 | 8.3 | 4.2 |
| 1 1 1 | 6.5898 | 13.43 | 2 | 81.6 | 7.6 | 19.0 | 20.7 |
| 1 0 1 | 6.1898 | 14.30 | 2 | 143.1 | 20.6 | 32.5 | 53.6 |
| 1 0 −1 | 6.1128 | 14.48 | 2 | 97.2 | 9.2 | 21.5 | 22.8 |
| 1 −1 0 | 5.4205 | 16.34 | 2 | 59.0 | 2.7 | 16.3 | 10.3 |
| −1 1 1 | 5.2652 | 16.83 | 2 | 87.1 | 5.5 | 23.9 | 21.0 |
| 0 1 −1 | 5.2133 | 16.99 | 2 | 100.8 | 7.2 | 21.5 | 16.6 |
| 1 1 −1 | 4.7140 | 18.81 | 2 | 100.6 | 5.8 | 38.9 | 44.8 |
| 1 1 2 | 4.5116 | 19.66 | 2 | 258.3 | 34.8 | 41.1 | 45.7 |
| 0 0 2 | 4.4969 | 19.73 | 2 | 153.4 | 12.2 | 38.3 | 39.6 |
| 0 2 0 | 4.2601 | 20.83 | 2 | 95.3 | 4.2 | 42.5 | 43.7 |
| 1 2 0 | 4.1964 | 21.15 | 2 | 326.9 | 47.9 | 65.2 | 100.0 |
| −1 1 2 | 3.9893 | 22.27 | 2 | 200.2 | 16.2 | 31.9 | 21.6 |
| 1 0 2 | 3.9886 | 22.27 | 2 | 251.9 | 25.6 | 26.0 | 14.3 |
| 1 2 2 | 3.9857 | 22.29 | 2 | 240.9 | 23.4 | 57.6 | 70.4 |
| 2 0 1 | 3.8355 | 23.17 | 2 | 227.7 | 19.2 | 40.8 | 32.8 |
| 2 0 −1 | 3.7987 | 23.40 | 2 | 302.1 | 33.2 | 45.8 | 40.5 |
| −1 2 1 | 3.7029 | 24.01 | 2 | 161.5 | 9.0 | 35.3 | 22.9 |
| 2 2 1 | 3.6038 | 24.68 | 2 | 265.6 | 22.9 | 25.4 | 11.2 |
| 1 −2 0 | 3.5017 | 25.42 | 2 | 203.4 | 12.6 | 46.0 | 34.9 |
| 2 1 2 | 3.4405 | 25.88 | 2 | 298.3 | 26.2 | 37.9 | 22.9 |
| 0 1 −2 | 3.4393 | 25.88 | 2 | 79.4 | 1.9 | 33.8 | 18.1 |
| −2 1 1 | 3.4340 | 25.93 | 2 | 344.9 | 34.9 | 49.0 | 38.1 |
| 2 2 0 | 3.3980 | 26.20 | 2 | 185.8 | 9.9 | 11.2 | 2.0 |
| 0 2 −1 | 3.3563 | 26.54 | 2 | 249.6 | 17.4 | 26.9 | 11.0 |
| −1 2 2 | 3.3513 | 26.58 | 2 | 194.9 | 10.6 | 32.7 | 16.2 |
| 1 1 −2 | 3.2778 | 27.18 | 2 | 293.1 | 22.8 | 31.6 | 14.5 |
| 1 1 3 | 3.1630 | 28.19 | 2 | 227.8 | 12.7 | 16.0 | 3.5 |
| 1 −1 2 | 3.0989 | 28.79 | 2 | 204.2 | 9.8 | 18.6 | 4.5 |
| 2 0 2 | 3.0949 | 28.82 | 2 | 218.8 | 11.2 | 28.2 | 10.3 |
| 0 3 2 | 3.0221 | 29.53 | 2 | 297.3 | 19.7 | 10.0 | 1.2 |
| 1 −2 1 | 2.9502 | 30.27 | 2 | 298.8 | 18.8 | 38.7 | 17.7 |
| 3 1 1 | 2.8568 | 31.29 | 2 | 160.0 | 5.0 | 42.9 | 20.4 |
| 2 3 1 | 2.8533 | 31.33 | 2 | 317.5 | 19.8 | 22.3 | 5.5 |
| 1 0 −3 | 2.8136 | 31.78 | 2 | 291.8 | 16.2 | 47.0 | 23.9 |
| 3 2 0 | 2.6301 | 34.06 | 2 | 102.4 | 1.7 | 32.5 | 10.0 |
| 3 1 −1 | 2.6187 | 34.21 | 2 | 307.2 | 15.3 | 47.2 | 20.9 |
| 0 2 −2 | 2.6067 | 34.38 | 2 | 61.6 | 0.6 | 45.0 | 18.9 |
| 3 2 2 | 2.5871 | 34.64 | 2 | 75.9 | 0.9 | 41.7 | 16.0 |
| 0 1 −3 | 2.5237 | 35.54 | 2 | 67.4 | 0.7 | 33.3 | 9.7 |
| 3 −1 0 | 2.5081 | 35.77 | 2 | 81.8 | 1.0 | 51.0 | 22.5 |
| 1 3 −1 | 2.4683 | 36.37 | 2 | 211.5 | 6.3 | 43.1 | 15.6 |
| 2 0 3 | 2.4577 | 36.53 | 2 | 40.6 | 0.2 | 44.8 | 16.8 |
| 0 2 4 | 2.4423 | 36.77 | 2 | 126.0 | 2.2 | 49.7 | 20.3 |
| 0 1 4 | 2.4329 | 36.92 | 2 | 77.4 | 0.8 | 38.9 | 12.4 |
| 2 −2 1 | 2.4314 | 36.94 | 2 | 130.2 | 2.3 | 35.8 | 10.5 |
| 2 0 −3 | 2.4288 | 36.98 | 2 | 189.2 | 4.9 | 43.9 | 15.7 |
| −1 3 3 | 2.4044 | 37.37 | 2 | 156.8 | 3.3 | 40.7 | 13.2 |
| 3 0 2 | 2.3968 | 37.49 | 2 | 177.0 | 4.1 | 69.2 | 38.1 |
| 3 3 2 | 2.3676 | 37.97 | 2 | 58.4 | 0.4 | 42.9 | 14.3 |
| 1 4 1 | 2.3629 | 38.05 | 2 | 40.3 | 0.2 | 62.0 | 29.8 |
| 3 −1 1 | 2.3506 | 38.26 | 2 | 200.4 | 5.1 | 55.3 | 23.5 |
| 0 4 2 | 2.3274 | 38.65 | 2 | 340.1 | 14.3 | 87.6 | 57.8 |
| −2 2 3 | 2.3221 | 38.75 | 2 | 146.9 | 2.7 | 57.5 | 24.8 |
| 1 3 4 | 2.3059 | 39.03 | 2 | 185.8 | 4.2 | 45.7 | 15.5 |
| 2 4 2 | 2.2940 | 39.24 | 2 | 82.3 | 0.8 | 40.9 | 12.2 |
| 0 4 1 | 2.2933 | 39.25 | 2 | 161.0 | 3.1 | 76.2 | 42.5 |
| −1 1 4 | 2.2909 | 39.30 | 2 | 139.7 | 2.3 | 72.8 | 38.7 |
| 0 3 4 | 2.2709 | 39.66 | 2 | 47.6 | 0.3 | 51.4 | 19.0 |
| 3 1 −2 | 2.2671 | 39.73 | 2 | 149.0 | 2.6 | 117.2 | 98.5 |
| 3 3 0 | 2.2653 | 39.76 | 2 | 101.0 | 1.2 | 44.4 | 14.1 |
| −1 2 4 | 2.2621 | 39.82 | 2 | 254.9 | 7.5 | 68.5 | 33.5 |
| 2 4 1 | 2.2575 | 39.90 | 2 | 148.3 | 2.5 | 58.3 | 24.1 |
| 2 2 4 | 2.2558 | 39.93 | 2 | 106.6 | 1.3 | 75.6 | 40.6 |
| 3 1 3 | 2.2466 | 40.10 | 2 | 93.8 | 1.0 | 52.8 | 19.6 |
| 1 −3 1 | 2.2326 | 40.37 | 2 | 166.3 | 3.1 | 55.9 | 21.7 |
| 3 3 3 | 2.1966 | 41.06 | 2 | 347.4 | 13.1 | 104.6 | 74.0 |
| 1 4 0 | 2.1837 | 41.31 | 2 | 148.8 | 2.4 | 38.7 | 10.0 |
| 2 1 4 | 2.1812 | 41.36 | 2 | 119.7 | 1.5 | 42.5 | 12.0 |
| −3 2 1 | 2.1775 | 41.43 | 2 | 100.6 | 1.1 | 46.3 | 14.2 |
| 2 −3 0 | 2.1447 | 42.10 | 2 | 197.7 | 4.0 | 43.0 | 11.9 |
| 3 −2 0 | 2.1375 | 42.25 | 2 | 103.9 | 1.1 | 57.8 | 21.4 |
| 0 4 0 | 2.1301 | 42.40 | 2 | 114.6 | 1.3 | 75.1 | 36.0 |
| 2 −1 3 | 2.1144 | 42.73 | 2 | 129.5 | 1.7 | 52.1 | 17.1 |
| −1 4 2 | 2.1124 | 42.77 | 2 | 98.0 | 0.9 | 42.2 | 11.2 |
| 2 −2 2 | 2.0994 | 43.05 | 2 | 68.4 | 0.5 | 56.5 | 19.8 |
| 3 −1 2 | 2.0955 | 43.14 | 2 | 115.8 | 1.3 | 43.4 | 11.6 |
| −1 3 4 | 2.0949 | 43.15 | 2 | 233.0 | 5.3 | 89.4 | 49.5 |
| −1 4 1 | 2.0883 | 43.29 | 2 | 158.1 | 2.4 | 51.1 | 16.0 |
| 4 2 0 | 2.0821 | 43.43 | 2 | 212.0 | 4.3 | 41.2 | 10.4 |
| 1 2 −3 | 2.0718 | 43.65 | 2 | 133.7 | 1.7 | 67.6 | 27.7 |
| 4 2 2 | 2.0635 | 43.84 | 2 | 290.7 | 7.9 | 93.6 | 52.7 |
| 3 0 3 | 2.0633 | 43.84 | 2 | 125.3 | 1.5 | 41.7 | 10.5 |
| 3 4 2 | 2.0631 | 43.85 | 2 | 97.7 | 0.9 | 42.4 | 10.8 |
| 0 3 −2 | 2.0526 | 44.08 | 2 | 157.1 | 2.3 | 64.4 | 24.7 |
| 4 1 −1 | 2.0479 | 44.19 | 2 | 114.2 | 1.2 | 45.1 | 12.1 |
| 3 2 −2 | 2.0471 | 44.21 | 2 | 245.4 | 5.5 | 72.5 | 31.2 |
| −1 4 3 | 2.0260 | 44.69 | 2 | 116.5 | 1.2 | 59.2 | 20.4 |
| −2 2 4 | 1.9947 | 45.43 | 2 | 176.8 | 2.7 | 45.8 | 11.8 |
| 2 0 4 | 1.9943 | 45.44 | 2 | 216.0 | 4.0 | 54.7 | 16.9 |
| 3 2 4 | 1.9875 | 45.61 | 2 | 237.1 | 4.8 | 47.5 | 12.7 |
| 1 −2 3 | 1.9774 | 45.85 | 2 | 165.9 | 2.3 | 47.5 | 12.6 |
| 2 0 −4 | 1.9736 | 45.95 | 2 | 82.0 | 0.6 | 43.4 | 10.5 |
| 4 3 2 | 1.9701 | 46.03 | 2 | 224.6 | 4.2 | 64.5 | 23.0 |
| 1 −4 0 | 1.9641 | 46.18 | 2 | 214.5 | 3.8 | 62.7 | 21.6 |
| 1 1 −4 | 1.9485 | 46.57 | 2 | 114.3 | 1.1 | 47.7 | 12.3 |
| 4 −1 0 | 1.9476 | 46.60 | 2 | 208.4 | 3.5 | 54.4 | 16.0 |
| 2 2 −3 | 1.9470 | 46.61 | 2 | 89.4 | 0.6 | 44.0 | 10.5 |
| 4 2 −1 | 1.9402 | 46.79 | 2 | 59.9 | 0.3 | 44.5 | 10.7 |
| −3 2 3 | 1.9275 | 47.11 | 2 | 262.3 | 5.5 | 64.4 | 22.0 |
| 0 1 5 | 1.9261 | 47.15 | 2 | 255.8 | 5.2 | 54.5 | 15.7 |
| 3 1 4 | 1.9138 | 47.47 | 2 | 358.0 | 10.0 | 82.5 | 35.7 |
| 1 −1 4 | 1.9134 | 47.48 | 2 | 167.7 | 2.2 | 52.7 | 14.6 |
| 1 1 5 | 1.9042 | 47.72 | 2 | 179.1 | 2.5 | 59.0 | 18.1 |
| 1 5 3 | 1.8969 | 47.92 | 2 | 155.3 | 1.8 | 45.0 | 10.4 |
| −1 2 5 | 1.8708 | 48.63 | 2 | 179.5 | 2.4 | 51.2 | 13.2 |
| 4 3 3 | 1.8694 | 48.67 | 2 | 211.3 | 3.3 | 49.6 | 12.4 |
| 0 5 2 | 1.8658 | 48.77 | 2 | 105.6 | 0.8 | 69.2 | 24.0 |
| 4 1 −2 | 1.8650 | 48.79 | 2 | 196.9 | 2.8 | 57.7 | 16.7 |
| 2 5 3 | 1.8628 | 48.85 | 2 | 155.8 | 1.8 | 50.9 | 12.9 |
| −3 3 2 | 1.8449 | 49.36 | 2 | 248.6 | 4.4 | 82.7 | 33.6 |
| 0 5 3 | 1.8387 | 49.54 | 2 | 125.8 | 1.1 | 52.0 | 13.2 |
| 3 4 4 | 1.8379 | 49.56 | 2 | 177.5 | 2.2 | 54.5 | 14.5 |
| −2 4 1 | 1.8362 | 49.61 | 2 | 152.8 | 1.7 | 48.0 | 11.2 |
| 2 5 1 | 1.8345 | 49.66 | 2 | 74.7 | 0.4 | 47.0 | 10.7 |
| 3 −2 2 | 1.7991 | 50.70 | 2 | 243.2 | 4.0 | 54.1 | 13.8 |
| 0 0 5 | 1.7988 | 50.71 | 2 | 324.5 | 7.1 | 59.5 | 16.6 |
| 2 4 5 | 1.7684 | 51.65 | 2 | 205.2 | 2.7 | 60.3 | 16.5 |
| 2 −1 4 | 1.7672 | 51.68 | 2 | 266.0 | 4.6 | 47.9 | 10.5 |
| −3 3 3 | 1.7551 | 52.07 | 2 | 237.1 | 3.6 | 64.9 | 18.9 |
| 1 3 −3 | 1.7471 | 52.32 | 2 | 153.4 | 1.5 | 59.5 | 15.8 |
| 3 0 −4 | 1.7450 | 52.39 | 2 | 285.3 | 5.1 | 65.3 | 19.0 |
| 3 4 −1 | 1.7442 | 52.42 | 2 | 205.0 | 2.6 | 49.2 | 10.7 |
| 0 3 −3 | 1.7378 | 52.63 | 2 | 285.7 | 5.0 | 71.9 | 22.9 |
| 5 1 1 | 1.7288 | 52.92 | 2 | 151.1 | 1.4 | 61.0 | 16.3 |
| 2 5 0 | 1.7182 | 53.27 | 2 | 115.3 | 0.8 | 49.5 | 10.6 |
| 4 0 −3 | 1.7142 | 53.41 | 2 | 136.0 | 1.1 | 49.9 | 10.7 |
| 5 2 2 | 1.6942 | 54.09 | 2 | 140.2 | 1.1 | 52.2 | 11.5 |
| 3 −3 1 | 1.6911 | 54.19 | 2 | 140.6 | 1.1 | 47.9 | 9.7 |
| 5 3 2 | 1.6552 | 55.47 | 2 | 185.3 | 1.9 | 67.8 | 18.7 |
| 2 2 −4 | 1.6389 | 56.07 | 2 | 249.0 | 3.3 | 53.0 | 11.2 |
| −3 3 4 | 1.6218 | 56.72 | 2 | 117.5 | 0.7 | 59.7 | 14.0 |
| 5 3 0 | 1.6162 | 56.93 | 2 | 300.7 | 4.7 | 60.2 | 14.1 |
| 5 1 −2 | 1.5644 | 59.00 | 2 | 240.5 | 2.8 | 61.7 | 14.0 |
| −1 3 6 | 1.5582 | 59.25 | 2 | 186.6 | 1.6 | 53.9 | 10.6 |
| 1 6 4 | 1.5550 | 59.39 | 2 | 191.5 | 1.7 | 55.2 | 11.1 |
| −4 1 4 | 1.5355 | 60.22 | 2 | 177.8 | 1.4 | 52.3 | 9.8 |
| −2 5 4 | 1.4909 | 62.22 | 2 | 197.5 | 1.7 | 53.8 | 9.9 |
| 5 0 3 | 1.4776 | 62.84 | 2 | 277.4 | 3.2 | 77.7 | 20.2 |
| 2 −4 2 | 1.4751 | 62.96 | 2 | 214.1 | 1.9 | 65.4 | 14.3 |
| 1 0 −6 | 1.4726 | 63.08 | 2 | 206.5 | 1.8 | 93.4 | 29.1 |
| 3 6 5 | 1.4206 | 65.67 | 2 | 181.8 | 1.2 | 66.0 | 13.7 |
| −1 6 1 | 1.4201 | 65.70 | 2 | 211.6 | 1.7 | 75.2 | 17.8 |
| 3 5 6 | 1.4177 | 65.82 | 2 | 282.4 | 3.0 | 61.6 | 11.9 |
| 3 6 0 | 1.3988 | 66.83 | 2 | 175.3 | 1.1 | 62.4 | 12.0 |
| 6 4 2 | 1.3627 | 68.84 | 2 | 229.4 | 1.8 | 66.2 | 12.9 |
| −2 6 2 | 1.3492 | 69.63 | 2 | 189.0 | 1.2 | 60.8 | 10.7 |

### Limits

As a test, six supercells were drawn from the harmonic phonons' own distribution of displacements, with zero-point motion. This is the rms force that the harmonic constants miss in them, as a share of the whole, at the first of 100, 300 and 600 K where it passes 40%. The test's supercell is smaller than the phonons', and has harmonic constants of its own. A large share need not shift an element's mean frequency much.

| T (K) | All atoms of S518 | C | F | Na | Si | Mn | Se | Pt | Pb |
| --- | --- | --- | --- | --- | --- | --- | --- | --- | --- |
| 300 | 62% | 28% | 67% | 95% | 25% | 26% | 40% | 27% | 43% |

Texture, absorption, anomalous scattering and diffuse scattering are left out. The neutron pattern is the nuclei's alone, with no magnetic lines. In S518 62% of the rms force at 300 K isn't harmonic, so its values at that temperature and above are rough. No separate long-range electric term is added to the phonons, so the splitting of longitudinal from transverse optical modes is missing at Γ and rough near it. Fluorescence from Mn would raise the background at this wavelength (copper Kα₁).

## Local structure and the atoms' vibrations of polymorph S518

The phonons here are calculated in the learned interatomic potential that was used for the structure search.

Total scattering and X-ray absorption fine structure see distances between atoms, blurred by vibration. Neighbours tend to move together, so the blur is less than their separate motions would give. For two atoms joined by the unit vector d, the mean square relative displacement is σ² = d·U₁·d + d·U₂·d − 2⟨(d·u₁)(d·u₂)⟩, where U is an atom's own mean square displacement and the last term is summed over all the phonons with their phases.

### Polymorph S518

The phonons are the learned potential's, from a supercell of 2800 atoms and a mesh of 8×8×6 wave vectors. Distances are those of its static structure, with no thermal expansion.

#### Near contacts

Each row is a set of contacts that symmetry makes equal, in the first shell of its two elements. Two elements are listed if their shortest distance is within 1.25 times the larger of their nearest-neighbour distances. A shell ends at the widest gap in their distances that begins within 1.35 times the shortest. σ² is in Å². The last column is the share of the two atoms' separate motion at 300 K that their moving together removes.

| Pair | Length (Å) | In the primitive cell | σ² at 20 K | σ² at 100 K | σ² at 200 K | σ² at 300 K | σ² at 450 K | σ² at 600 K | Correlation |
| --- | --- | --- | --- | --- | --- | --- | --- | --- | --- |
| C–F | 1.297 | 1 | 0.0018 | 0.0018 | 0.0018 | 0.0018 | 0.0019 | 0.0020 | 97% |
| C–F | 1.315 | 1 | 0.0019 | 0.0019 | 0.0019 | 0.0019 | 0.0020 | 0.0022 | 97% |
| C–F | 1.317 | 1 | 0.0019 | 0.0019 | 0.0019 | 0.0020 | 0.0021 | 0.0022 | 97% |
| C–F | 1.333 | 1 | 0.0020 | 0.0020 | 0.0020 | 0.0020 | 0.0022 | 0.0024 | 97% |
| Na–F | 2.175 | 1 | 0.0049 | 0.0056 | 0.0077 | 0.0103 | 0.0144 | 0.0188 | 73% |
| Na–F | 2.205 | 1 | 0.0059 | 0.0063 | 0.0083 | 0.0110 | 0.0154 | 0.0201 | 76% |
| Na–F | 2.229 | 1 | 0.0056 | 0.0068 | 0.0099 | 0.0135 | 0.0193 | 0.0252 | 62% |
| Na–F | 2.229 | 1 | 0.0060 | 0.0065 | 0.0087 | 0.0116 | 0.0164 | 0.0213 | 66% |
| Na–F | 2.229 | 1 | 0.0060 | 0.0067 | 0.0092 | 0.0123 | 0.0175 | 0.0228 | 77% |
| Na–F | 2.241 | 1 | 0.0060 | 0.0069 | 0.0095 | 0.0128 | 0.0182 | 0.0237 | 65% |
| Na–F | 2.246 | 1 | 0.0063 | 0.0073 | 0.0102 | 0.0139 | 0.0199 | 0.0260 | 78% |
| Na–F | 2.262 | 1 | 0.0064 | 0.0075 | 0.0107 | 0.0146 | 0.0209 | 0.0274 | 73% |
| Na–F | 2.263 | 1 | 0.0064 | 0.0073 | 0.0102 | 0.0138 | 0.0197 | 0.0257 | 76% |
| Na–F | 2.286 | 1 | 0.0060 | 0.0074 | 0.0108 | 0.0148 | 0.0212 | 0.0278 | 53% |
| Na–F | 2.291 | 1 | 0.0060 | 0.0075 | 0.0111 | 0.0152 | 0.0218 | 0.0286 | 50% |
| Na–F | 2.315 | 1 | 0.0074 | 0.0097 | 0.0148 | 0.0207 | 0.0300 | 0.0395 | 67% |
| Na–F | 2.367 | 1 | 0.0087 | 0.0111 | 0.0174 | 0.0245 | 0.0357 | 0.0471 | 63% |
| Na–F | 2.384 | 1 | 0.0098 | 0.0143 | 0.0239 | 0.0343 | 0.0504 | 0.0667 | 61% |
| Na–F | 2.387 | 1 | 0.0086 | 0.0116 | 0.0183 | 0.0260 | 0.0379 | 0.0501 | 58% |
| Na–F | 2.417 | 1 | 0.0095 | 0.0146 | 0.0245 | 0.0352 | 0.0517 | 0.0685 | 46% |
| Na–F | 2.429 | 1 | 0.0093 | 0.0137 | 0.0229 | 0.0329 | 0.0483 | 0.0639 | 60% |
| Na–F | 2.436 | 1 | 0.0093 | 0.0135 | 0.0223 | 0.0319 | 0.0468 | 0.0618 | 43% |
| Na–F | 2.459 | 1 | 0.0108 | 0.0188 | 0.0329 | 0.0479 | 0.0708 | 0.0940 | 35% |
| Na–F | 2.518 | 1 | 0.0111 | 0.0170 | 0.0289 | 0.0418 | 0.0617 | 0.0817 | 33% |
| Na–F | 2.618 | 1 | 0.0183 | 0.0464 | 0.0876 | 0.1299 | 0.1937 | 0.2578 | −17% |
| Na–F | 2.694 | 1 | 0.0166 | 0.0422 | 0.0795 | 0.1177 | 0.1754 | 0.2334 | −13% |
| Na–F | 2.704 | 1 | 0.0133 | 0.0288 | 0.0529 | 0.0779 | 0.1158 | 0.1540 | 3% |
| Na–F | 2.710 | 1 | 0.0168 | 0.0377 | 0.0704 | 0.1040 | 0.1550 | 0.2061 | −6% |
| Na–F | 2.716 | 1 | 0.0126 | 0.0270 | 0.0499 | 0.0735 | 0.1092 | 0.1452 | 19% |
| Na–F | 2.787 | 1 | 0.0198 | 0.0501 | 0.0951 | 0.1411 | 0.2106 | 0.2803 | −28% |
| Si–F | 1.651 | 1 | 0.0020 | 0.0020 | 0.0021 | 0.0023 | 0.0027 | 0.0032 | 92% |
| Si–F | 1.653 | 1 | 0.0021 | 0.0021 | 0.0022 | 0.0023 | 0.0027 | 0.0032 | 93% |
| Si–F | 1.692 | 1 | 0.0023 | 0.0024 | 0.0025 | 0.0028 | 0.0034 | 0.0041 | 90% |
| Si–F | 1.693 | 1 | 0.0023 | 0.0023 | 0.0025 | 0.0027 | 0.0033 | 0.0040 | 92% |
| Si–F | 1.708 | 1 | 0.0025 | 0.0025 | 0.0026 | 0.0030 | 0.0036 | 0.0044 | 90% |
| Si–F | 1.725 | 1 | 0.0025 | 0.0026 | 0.0028 | 0.0032 | 0.0039 | 0.0048 | 88% |
| Mn–F | 1.781 | 1 | 0.0019 | 0.0020 | 0.0021 | 0.0023 | 0.0028 | 0.0033 | 94% |
| Mn–F | 1.782 | 1 | 0.0019 | 0.0019 | 0.0020 | 0.0022 | 0.0026 | 0.0031 | 92% |
| Mn–F | 1.801 | 1 | 0.0020 | 0.0020 | 0.0021 | 0.0023 | 0.0028 | 0.0034 | 93% |
| Mn–F | 1.805 | 1 | 0.0020 | 0.0021 | 0.0022 | 0.0024 | 0.0030 | 0.0036 | 93% |
| Mn–F | 1.807 | 1 | 0.0020 | 0.0020 | 0.0021 | 0.0024 | 0.0029 | 0.0035 | 91% |
| Mn–F | 1.855 | 1 | 0.0023 | 0.0023 | 0.0025 | 0.0029 | 0.0037 | 0.0046 | 92% |
| Se–F | 1.681 | 1 | 0.0015 | 0.0015 | 0.0015 | 0.0016 | 0.0019 | 0.0022 | 96% |
| Se–F | 1.692 | 1 | 0.0016 | 0.0016 | 0.0016 | 0.0017 | 0.0020 | 0.0023 | 96% |
| Se–F | 1.826 | 1 | 0.0023 | 0.0024 | 0.0028 | 0.0033 | 0.0043 | 0.0054 | 93% |
| Se–F | 1.832 | 1 | 0.0024 | 0.0025 | 0.0029 | 0.0035 | 0.0047 | 0.0059 | 93% |
| Pt–F | 1.902 | 1 | 0.0016 | 0.0016 | 0.0016 | 0.0017 | 0.0021 | 0.0025 | 94% |
| Pt–F | 1.908 | 1 | 0.0015 | 0.0016 | 0.0016 | 0.0018 | 0.0021 | 0.0025 | 95% |
| Pt–F | 1.917 | 1 | 0.0016 | 0.0016 | 0.0017 | 0.0018 | 0.0022 | 0.0027 | 95% |
| Pt–F | 1.917 | 1 | 0.0016 | 0.0016 | 0.0017 | 0.0019 | 0.0023 | 0.0027 | 93% |
| Pt–F | 1.925 | 1 | 0.0017 | 0.0017 | 0.0017 | 0.0019 | 0.0023 | 0.0028 | 95% |
| Pt–F | 1.930 | 1 | 0.0017 | 0.0017 | 0.0017 | 0.0019 | 0.0023 | 0.0028 | 93% |
| Pt–F | 1.932 | 1 | 0.0017 | 0.0017 | 0.0018 | 0.0020 | 0.0024 | 0.0029 | 93% |
| Pt–F | 1.937 | 1 | 0.0017 | 0.0017 | 0.0018 | 0.0020 | 0.0025 | 0.0030 | 95% |
| Pt–F | 1.944 | 1 | 0.0017 | 0.0017 | 0.0018 | 0.0020 | 0.0025 | 0.0030 | 94% |
| Pt–F | 1.948 | 1 | 0.0017 | 0.0018 | 0.0019 | 0.0021 | 0.0026 | 0.0032 | 93% |
| Pt–F | 1.956 | 1 | 0.0018 | 0.0018 | 0.0019 | 0.0021 | 0.0026 | 0.0032 | 94% |
| Pt–F | 1.964 | 1 | 0.0018 | 0.0018 | 0.0019 | 0.0022 | 0.0027 | 0.0033 | 93% |
| Pb–F | 2.196 | 1 | 0.0027 | 0.0028 | 0.0034 | 0.0042 | 0.0058 | 0.0074 | 89% |
| Pb–F | 2.288 | 1 | 0.0035 | 0.0040 | 0.0055 | 0.0074 | 0.0104 | 0.0136 | 81% |
| Pb–F | 2.291 | 1 | 0.0036 | 0.0041 | 0.0056 | 0.0076 | 0.0107 | 0.0140 | 76% |
| Pb–F | 2.326 | 1 | 0.0039 | 0.0046 | 0.0065 | 0.0088 | 0.0126 | 0.0165 | 78% |
| Pb–F | 2.327 | 1 | 0.0040 | 0.0046 | 0.0065 | 0.0089 | 0.0127 | 0.0167 | 73% |
| Pb–F | 2.327 | 1 | 0.0038 | 0.0046 | 0.0065 | 0.0089 | 0.0128 | 0.0167 | 74% |
| Pb–F | 2.376 | 1 | 0.0041 | 0.0052 | 0.0077 | 0.0107 | 0.0154 | 0.0202 | 65% |
| Pb–F | 2.432 | 1 | 0.0039 | 0.0050 | 0.0075 | 0.0105 | 0.0151 | 0.0198 | 75% |
| Pb–F | 2.445 | 1 | 0.0039 | 0.0050 | 0.0075 | 0.0104 | 0.0150 | 0.0197 | 73% |
| Pb–F | 2.458 | 1 | 0.0046 | 0.0063 | 0.0098 | 0.0138 | 0.0200 | 0.0264 | 61% |
| Pb–F | 2.466 | 1 | 0.0044 | 0.0057 | 0.0088 | 0.0123 | 0.0178 | 0.0235 | 69% |
| Pb–F | 2.485 | 1 | 0.0043 | 0.0057 | 0.0087 | 0.0121 | 0.0176 | 0.0231 | 72% |
| Pb–F | 2.486 | 1 | 0.0042 | 0.0061 | 0.0099 | 0.0140 | 0.0204 | 0.0269 | 75% |
| Pb–F | 2.552 | 1 | 0.0042 | 0.0072 | 0.0123 | 0.0176 | 0.0259 | 0.0342 | 59% |
| Pb–F | 2.564 | 1 | 0.0055 | 0.0078 | 0.0128 | 0.0183 | 0.0268 | 0.0355 | 62% |
| Pb–F | 2.628 | 1 | 0.0060 | 0.0086 | 0.0142 | 0.0204 | 0.0300 | 0.0397 | 66% |
| Pb–F | 2.652 | 1 | 0.0064 | 0.0118 | 0.0208 | 0.0304 | 0.0450 | 0.0596 | 43% |
| Pb–F | 2.655 | 1 | 0.0041 | 0.0070 | 0.0119 | 0.0170 | 0.0249 | 0.0330 | 47% |
| Pb–F | 2.691 | 1 | 0.0058 | 0.0105 | 0.0184 | 0.0267 | 0.0394 | 0.0522 | 42% |
| Pb–F | 2.693 | 1 | 0.0056 | 0.0091 | 0.0156 | 0.0226 | 0.0333 | 0.0441 | 47% |
| Pb–F | 2.698 | 1 | 0.0056 | 0.0083 | 0.0138 | 0.0198 | 0.0291 | 0.0385 | 49% |
| Pb–F | 2.703 | 1 | 0.0064 | 0.0115 | 0.0202 | 0.0294 | 0.0435 | 0.0577 | 32% |
| Pb–F | 2.739 | 1 | 0.0042 | 0.0078 | 0.0134 | 0.0193 | 0.0283 | 0.0375 | 39% |
| Pb–F | 2.759 | 1 | 0.0060 | 0.0095 | 0.0161 | 0.0232 | 0.0341 | 0.0452 | 43% |
| Pb–F | 2.759 | 1 | 0.0061 | 0.0130 | 0.0237 | 0.0348 | 0.0516 | 0.0686 | 31% |
| Pb–F | 2.769 | 1 | 0.0072 | 0.0143 | 0.0258 | 0.0378 | 0.0561 | 0.0745 | 35% |
| Pb–F | 2.789 | 1 | 0.0063 | 0.0111 | 0.0195 | 0.0284 | 0.0419 | 0.0556 | 56% |
| Pb–F | 2.799 | 1 | 0.0084 | 0.0178 | 0.0326 | 0.0480 | 0.0714 | 0.0949 | 22% |
| Pb–F | 2.817 | 1 | 0.0044 | 0.0078 | 0.0135 | 0.0194 | 0.0285 | 0.0377 | 44% |
| Pb–F | 2.836 | 1 | 0.0088 | 0.0189 | 0.0348 | 0.0513 | 0.0764 | 0.1015 | 29% |

Where a shell is narrow, a measurement sees its thermal σ² and the static variance of its lengths added together. By kind, and split at any gap of over 0.2 Å, these are:

| Pair | Contacts in the primitive cell | Mean length (Å) | Static variance (Å²) | Thermal σ² at 20 K (Å²) | At 300 K | Range of lengths (Å) | Range of σ² at 300 K |
| --- | --- | --- | --- | --- | --- | --- | --- |
| C–F | 4 | 1.316 | 0.0002 | 0.0019 | 0.0019 | 1.297 to 1.333 | 0.0018 to 0.0020 |
| Na–F | 26 | 2.408 | 0.0341 | 0.0095 | 0.0417 | 2.175 to 2.787 | 0.0103 to 0.1411 |
| Si–F | 6 | 1.687 | 0.0007 | 0.0023 | 0.0027 | 1.651 to 1.725 | 0.0023 to 0.0032 |
| Mn–F | 6 | 1.805 | 0.0006 | 0.0020 | 0.0024 | 1.781 to 1.855 | 0.0022 to 0.0029 |
| Se–F | 4 | 1.758 | 0.0051 | 0.0019 | 0.0025 | 1.681 to 1.832 | 0.0016 to 0.0035 |
| Pt–F | 12 | 1.932 | 0.0003 | 0.0017 | 0.0020 | 1.902 to 1.964 | 0.0017 to 0.0022 |
| Pb–F | 30 | 2.567 | 0.0346 | 0.0051 | 0.0198 | 2.196 to 2.836 | 0.0042 to 0.0513 |

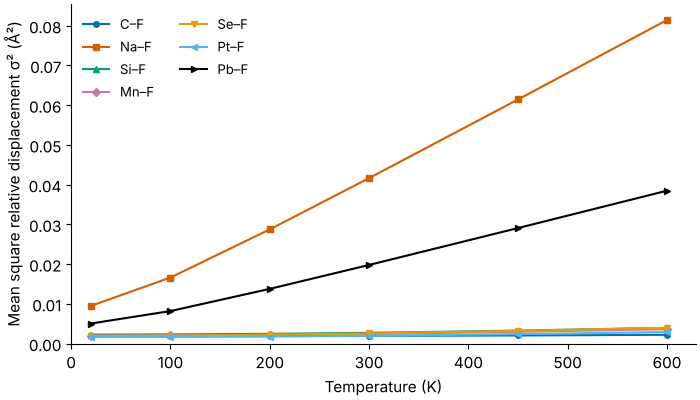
The mean σ² of each kind of near contact in S518. A stiff bond has a small value that rises slowly.

#### Pair distribution

Every pair within 13.5 Å adds a Gaussian of variance σ² at its distance. With ρᵢⱼ(r) the pairs of two elements per Å and per atom, each counted from both of its atoms, ρ the atoms per Å³ and w an element's weight, G(r) = Σ wᵢ·wⱼ·ρᵢⱼ(r)/(⟨w⟩²·r) − 4πr·ρ. Here ρ = 1/14.480. For X-rays w is taken as the atomic number, and for neutrons it is the natural element's scattering length in pymatgen's table. That length is negative for Mn, whose pairs with the other elements give negative peaks. At 300 K, in 1/Å²:

| r (Å) | X-rays | neutrons |
| --- | --- | --- |
| 1.20 | −1.03 | −0.99 |
| 1.30 | −0.97 | 0.01 |
| 1.40 | −1.19 | −1.01 |
| 1.50 | −1.30 | −1.30 |
| 1.60 | −1.21 | −1.07 |
| 1.70 | −0.64 | −0.32 |
| 1.80 | −0.53 | −1.63 |
| 1.90 | 2.12 | 1.22 |
| 2.00 | −0.24 | −0.47 |
| 2.10 | −1.38 | −0.86 |
| 2.20 | −0.75 | −0.21 |
| 2.30 | −0.16 | 0.46 |
| 2.40 | 0.18 | 1.36 |
| 2.50 | 0.06 | 1.31 |
| 2.60 | −0.10 | 1.37 |
| 2.70 | −0.29 | 1.30 |
| 2.80 | −0.66 | 0.87 |
| 2.90 | −1.15 | 0.16 |
| 3.00 | −1.55 | −0.42 |
| 3.10 | −1.75 | −0.72 |
| 3.20 | −1.73 | −0.81 |
| 3.30 | −1.50 | −0.74 |
| 3.40 | −0.39 | −0.68 |
| 3.50 | 1.11 | −0.70 |
| 3.60 | 0.83 | −0.65 |
| 3.70 | 0.31 | −0.83 |
| 3.80 | 0.58 | −0.60 |
| 3.90 | 1.27 | −0.31 |
| 4.00 | 1.40 | −0.45 |
| 4.10 | 0.88 | −0.38 |
| 4.20 | 0.53 | −0.26 |
| 4.30 | 0.65 | −0.05 |
| 4.40 | 0.99 | 0.22 |
| 4.50 | 1.40 | 0.52 |
| 4.60 | 1.50 | 0.76 |
| 4.70 | 1.02 | 0.85 |
| 4.80 | 0.32 | 0.79 |
| 4.90 | −0.13 | 0.65 |
| 5.00 | −0.30 | 0.54 |
| 5.10 | −0.38 | 0.47 |
| 5.20 | −0.58 | 0.40 |
| 5.30 | −0.90 | 0.31 |
| 5.40 | −1.10 | 0.22 |
| 5.50 | −1.13 | 0.10 |
| 5.60 | −1.09 | −0.09 |
| 5.70 | −0.99 | −0.26 |
| 5.80 | −0.78 | −0.32 |
| 5.90 | −0.40 | −0.27 |
| 6.00 | 0.08 | −0.18 |
| 6.10 | 0.52 | −0.11 |
| 6.20 | 0.69 | −0.11 |
| 6.30 | 0.50 | −0.17 |
| 6.40 | 0.13 | −0.23 |
| 6.50 | −0.28 | −0.29 |
| 6.60 | −0.77 | −0.33 |
| 6.70 | −1.22 | −0.33 |
| 6.80 | −1.37 | −0.24 |
| 6.90 | −1.15 | −0.12 |
| 7.00 | −0.68 | −0.03 |
| 7.10 | −0.16 | 0.02 |
| 7.20 | 0.17 | 0.06 |
| 7.30 | 0.21 | 0.12 |
| 7.40 | 0.10 | 0.21 |
| 7.50 | 0.08 | 0.29 |
| 7.60 | 0.16 | 0.33 |
| 7.70 | 0.25 | 0.32 |
| 7.80 | 0.32 | 0.26 |
| 7.90 | 0.28 | 0.14 |
| 8.00 | −0.02 | −0.05 |

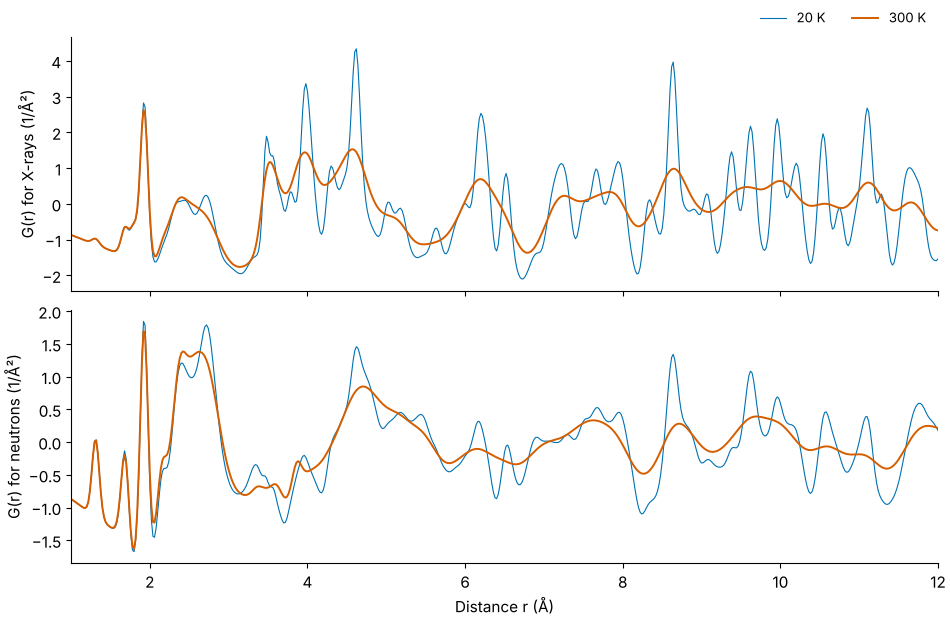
The reduced pair distribution function of S518 at 20 and 300 K, weighted for X-rays and for neutrons. The peaks' widths come from harmonic vibration alone, with no instrument's blur.

#### Kinetic energies and isotopes

An atom's kinetic energy K is half of its share of every mode's energy, and its mean force constant is its mass times its mean square angular frequency. K exceeds the classical 3kT/2 by an amount that, when hot, goes as the force constant over the mass, so among one element's sites the stiffest draws the heavy isotopes most. Modes too soft to count elsewhere are given their classical energy here. For a nominal isotope one unit heavier than the element's mean mass m, whether or not it has one, ln β = (K/kT − 3/2)/(m + 1), to first order in the mass. For the first site below at 300 K that is (104.712/25.852 − 1.5)/(12.01 + 1) = 196.02×10⁻³. Between two phases at equilibrium the difference of their 1000 ln β is the vibrational part of the fractionation, per thousand. In the heaviest elements the nucleus's size matters more.

| Element | Atoms | Nearest neighbour (Å) | K at 20 K (meV) | K at 300 K | K at 600 K | Force constant (N/m) | 1000 ln β at 300 K | At 600 K |
| --- | --- | --- | --- | --- | --- | --- | --- | --- |
| C | 1 | 1.297 | 99.395 | 104.712 | 120.748 | 943 | 196.02 | 64.20 |
| F | 1 | 2.291 | 22.336 | 43.547 | 80.005 | 74 | 9.22 | 2.37 |
| F | 1 | 1.681 | 33.184 | 51.207 | 84.434 | 216 | 24.04 | 6.65 |
| F | 1 | 1.782 | 29.451 | 48.266 | 82.666 | 158 | 18.35 | 4.94 |
| F | 1 | 1.855 | 28.283 | 46.907 | 81.843 | 132 | 15.72 | 4.15 |
| F | 1 | 1.807 | 28.549 | 47.624 | 82.294 | 146 | 17.11 | 4.58 |
| F | 1 | 1.781 | 29.261 | 48.036 | 82.531 | 154 | 17.91 | 4.81 |
| F | 1 | 1.692 | 33.185 | 50.961 | 84.258 | 210 | 23.57 | 6.48 |
| F | 1 | 2.327 | 21.453 | 43.068 | 79.753 | 67 | 8.30 | 2.12 |
| F | 1 | 1.902 | 31.323 | 49.277 | 83.239 | 176 | 20.31 | 5.50 |
| F | 1 | 1.932 | 29.069 | 47.932 | 82.467 | 152 | 17.71 | 4.75 |
| F | 1 | 1.651 | 32.542 | 50.420 | 83.940 | 199 | 22.52 | 6.17 |
| F | 1 | 1.692 | 32.534 | 49.641 | 83.409 | 181 | 21.01 | 5.66 |
| F | 1 | 1.725 | 33.825 | 49.837 | 83.459 | 182 | 21.39 | 5.71 |
| F | 1 | 1.708 | 31.003 | 48.759 | 82.896 | 165 | 19.31 | 5.16 |
| F | 1 | 1.930 | 30.150 | 48.419 | 82.734 | 160 | 18.65 | 5.01 |
| F | 1 | 1.964 | 28.965 | 47.346 | 82.103 | 140 | 16.57 | 4.40 |
| F | 1 | 1.333 | 36.452 | 55.048 | 86.988 | 304 | 31.47 | 9.12 |
| F | 1 | 2.241 | 23.909 | 44.173 | 80.334 | 85 | 10.43 | 2.69 |
| F | 1 | 1.948 | 28.369 | 47.572 | 82.262 | 145 | 17.01 | 4.55 |
| F | 1 | 1.917 | 30.231 | 48.620 | 82.862 | 164 | 19.04 | 5.13 |
| F | 1 | 1.917 | 31.405 | 48.991 | 83.050 | 170 | 19.75 | 5.31 |
| F | 1 | 1.944 | 28.665 | 47.595 | 82.268 | 145 | 17.05 | 4.56 |
| F | 1 | 2.196 | 22.705 | 43.975 | 80.240 | 82 | 10.05 | 2.60 |
| F | 1 | 1.315 | 36.923 | 55.638 | 87.443 | 321 | 32.61 | 9.56 |
| F | 1 | 1.937 | 31.400 | 48.633 | 82.821 | 163 | 19.06 | 5.09 |
| F | 1 | 1.925 | 30.727 | 48.579 | 82.812 | 163 | 18.96 | 5.08 |
| F | 1 | 1.956 | 28.809 | 47.486 | 82.196 | 143 | 16.84 | 4.49 |
| F | 1 | 1.908 | 29.291 | 48.777 | 83.005 | 170 | 19.34 | 5.27 |
| F | 1 | 1.297 | 38.825 | 56.951 | 88.353 | 354 | 35.15 | 10.44 |
| F | 1 | 1.317 | 37.508 | 55.821 | 87.545 | 324 | 32.97 | 9.66 |
| F | 1 | 1.693 | 33.605 | 50.186 | 83.702 | 190 | 22.07 | 5.94 |
| F | 1 | 1.653 | 32.634 | 50.186 | 83.776 | 194 | 22.06 | 6.02 |
| F | 1 | 1.801 | 28.999 | 47.781 | 82.370 | 149 | 17.41 | 4.66 |
| F | 1 | 1.805 | 28.164 | 47.466 | 82.200 | 143 | 16.80 | 4.49 |
| F | 1 | 1.826 | 26.786 | 46.605 | 81.697 | 127 | 15.14 | 4.01 |
| F | 1 | 1.832 | 25.983 | 46.184 | 81.466 | 120 | 14.32 | 3.78 |
| Na | 1 | 2.205 | 14.693 | 40.966 | 78.668 | 41 | 3.53 | 0.90 |
| Na | 1 | 2.229 | 15.875 | 41.285 | 78.832 | 47 | 4.04 | 1.03 |
| Na | 1 | 2.229 | 16.373 | 41.452 | 78.917 | 50 | 4.31 | 1.10 |
| Na | 1 | 2.175 | 16.286 | 41.387 | 78.884 | 49 | 4.21 | 1.07 |
| Si | 1 | 1.651 | 53.521 | 63.662 | 91.632 | 658 | 33.09 | 9.36 |
| Mn | 1 | 1.781 | 36.587 | 52.890 | 85.293 | 698 | 9.76 | 2.68 |
| Se | 1 | 1.681 | 24.597 | 47.045 | 82.075 | 586 | 4.00 | 1.09 |
| Pt | 1 | 1.902 | 18.298 | 44.178 | 80.465 | 925 | 1.07 | 0.29 |
| Pt | 1 | 1.917 | 18.327 | 44.186 | 80.466 | 925 | 1.07 | 0.29 |
| Pb | 1 | 2.326 | 7.771 | 39.528 | 77.937 | 126 | 0.14 | 0.04 |
| Pb | 1 | 2.376 | 6.990 | 39.339 | 77.841 | 94 | 0.10 | 0.03 |
| Pb | 1 | 2.196 | 7.299 | 39.485 | 77.917 | 119 | 0.13 | 0.03 |
| Pb | 1 | 2.288 | 7.467 | 39.475 | 77.910 | 117 | 0.13 | 0.03 |

### Limits

As a test, six supercells were drawn from the harmonic phonons' own distribution of displacements, with zero-point motion. This is the rms force that the harmonic constants miss in them, as a share of the whole, at the first of 100, 300 and 600 K where it passes 40%. The test's supercell is smaller than the phonons', and has harmonic constants of its own. A large share need not shift an element's mean frequency much.

| T (K) | All atoms of S518 | C | F | Na | Si | Mn | Se | Pt | Pb |
| --- | --- | --- | --- | --- | --- | --- | --- | --- | --- |
| 300 | 62% | 28% | 67% | 95% | 25% | 26% | 40% | 27% | 43% |

The motion is harmonic, so the peaks are symmetric. These values have no error bar of their own. The potential has no spins, so magnetic order, its heat capacity and its coupling to the lattice are left out. In S518 62% of the rms force at 300 K isn't harmonic, so its values at that temperature and above are rough. No separate long-range electric term is added to the phonons, so the splitting of longitudinal from transverse optical modes is missing at Γ and rough near it. The Na–F shell has no clear end, as the next distance after 2.787 Å is 2.949 Å. The Pb–F shell has no clear end, as the next distance after 2.836 Å is 2.968 Å.
